# Simulated properties of Na2Cu4TeCl8, polymorph S4

The nominal charges in Na2Cu4TeCl8 are Na +1, Cu +2, Te -2 and Cl -1. A structure search gave the polymorphs and their orderings their names. “The learned potential” is the interatomic potential of that search. Our DFT code, like VASP, is a plane-wave DFT code. These logs supplement a report on the compound, whose other calculations supply the inputs that aren't derived here.

S4, an ordered state, as relaxed in r²SCAN+rVV10 with no U, in fractional coordinates:
P1; a 8.377, b 8.992, c 9.274, α 80.0, β 74.8, γ 83.0
Na 0.999 0.021 0.314
Na 0.773 0.483 0.461
Na 0.397 0.097 0.896
Na 0.995 0.781 0.891
Cu 0.076 0.197 0.631
Cu 0.312 0.425 0.295
Cu 0.478 0.160 0.351
Cu 0.288 0.891 0.583
Cu 0.662 0.746 0.719
Cu 0.611 0.713 0.122
Cu 0.467 0.510 0.808
Cu 0.773 0.381 0.094
Te 0.420 0.784 0.353
Te 0.945 0.303 0.861
Cl 0.045 0.031 0.005
Cl 0.208 0.383 0.906
Cl 0.074 0.329 0.398
Cl 0.905 0.582 0.722
Cl 0.364 0.128 0.609
Cl 0.358 0.075 0.201
Cl 0.008 0.959 0.612
Cl 0.732 0.226 0.321
Cl 0.417 0.512 0.485
Cl 0.705 0.797 0.466
Cl 0.659 0.882 0.907
Cl 0.167 0.731 0.283
Cl 0.866 0.596 0.148
Cl 0.639 0.312 0.749
Cl 0.502 0.489 0.082
Cl 0.347 0.744 0.798
Na has 6 or 7 Cl at 2.70–3.24 Å; Cu has 3 or 4 Te/Cl at 2.18–2.61 Å; Te–Cl contacts of 2.49–2.73 Å.
By those neighbours, the Na polyhedra share corners and edges with one another and form a three-dimensional network; the Cu polyhedra share corners and edges with one another and form a three-dimensional network. All the bonds between cations and anions together form a three-dimensional network.

A calculation below may use another cell or other axes, or relax the structure again.

## Magnetism of Na2Cu4TeCl8, polymorph S4

These runs look for the magnetic ground state. They fix a Hubbard U, try several fillings of the open shells, and go on to compare spin orders where there are any to compare.

Starting structure, polymorph S4, as r²SCAN+rVV10 relaxed it
atoms  volume (Å³ an atom)
30     22.054

Our DFT code, linear response in r²SCAN+U, polymorph S4, in a first state, with U in = Cu 4.0 eV, cell repeated 1×1×1
Crystal: 30 atoms, lattice volume = 661.627 Å³
Cu (atom 20 and its equivalents): n₀ = 9.8672, χ₀ = -0.0475 eV⁻¹, χ = -0.0300 eV⁻¹, U = 12.297 eV
Cu (atom 21 and its equivalents): n₀ = 9.8958, χ₀ = -0.0258 eV⁻¹, χ = -0.0193 eV⁻¹, U = 13.094 eV
Cu (atom 22 and its equivalents): n₀ = 9.8941, χ₀ = -0.0273 eV⁻¹, χ = -0.0199 eV⁻¹, U = 13.552 eV
Cu (atom 23 and its equivalents): n₀ = 9.8812, χ₀ = -0.0375 eV⁻¹, χ = -0.0248 eV⁻¹, U = 13.696 eV
Cu (atom 24 and its equivalents): n₀ = 9.8905, χ₀ = -0.0383 eV⁻¹, χ = -0.0257 eV⁻¹, U = 12.836 eV
Cu (atom 25 and its equivalents): n₀ = 9.8790, χ₀ = -0.0388 eV⁻¹, χ = -0.0255 eV⁻¹, U = 13.406 eV
Cu (atom 26 and its equivalents): n₀ = 9.8605, χ₀ = -0.0460 eV⁻¹, χ = -0.0309 eV⁻¹, U = 10.581 eV
Cu (atom 27 and its equivalents): n₀ = 9.8699, χ₀ = -0.0458 eV⁻¹, χ = -0.0292 eV⁻¹, U = 12.461 eV

Mean energy of the shell's filled levels (eV), polymorph S4, and the U at which r²SCAN+U meets HSE06: U in + (HSE06 − at U in) / (at U in + 1 − at U in)
element  measured from                       HSE06  at U in  at U in + 1  U (eV)
Cu       the mean of the filled Cl p levels  1.629  0.878    0.48         2.11

U by element, polymorph S4. The U used comes from the state before the last search, as the mean over that element's sites, and the last column is how far it moves when recalculated in that search's lowest state
element  U used (eV)  from              change (eV)
Cu       2.11         matched to HSE06  no usable value

Occupation-matrix control in r²SCAN+U, polymorph S4, Cu with 10 electrons: 1 of 1 starts converged (the shell has 1 high-spin filling), and the lowest 1 are listed
start                                     above lowest (eV an ion)  gap (eV)  moments (μB)
↑ z2 xz yz x2-y2 xy, ↓ z2 xz yz x2-y2 xy  0.0000                    1.25      Cu |m| 0.00 to 0.00

Our DFT code, U-ramping in r²SCAN+U, polymorph S4 (some columns)
ramp step   1: up U = 0.0000 eV  F+E_penalty+E_count = -90359.13139074 eV  (n_scf = 22, accepted)
ramp step   2: up U = 0.2500 eV  F+E_penalty+E_count = -90358.95816880 eV  (n_scf = 13, accepted)
ramp step   3: up U = 0.5000 eV  F+E_penalty+E_count = -90358.78931418 eV  (n_scf = 13, accepted)
ramp step   4: up U = 1.0000 eV  F+E_penalty+E_count = -90358.46425856 eV  (n_scf = 13, accepted)
ramp step   5: up U = 1.5000 eV  F+E_penalty+E_count = -90358.15533342 eV  (n_scf = 13, accepted)
ramp step   6: up U = 2.1100 eV  F+E_penalty+E_count = -90357.79901518 eV  (n_scf = 13, accepted)

The routes to the ground state at that U, polymorph S4. Each is named for its start, which the run is free to leave. The fillings tried have the nominal charge's count of electrons, or one within an electron of it. Where none of them beat the state that the search began with, an element's lowest filling is that state's
route                          E (eV)        gap (eV)  moments (μB)
lowest of all                  -90357.79902  1.247     Cu +0.00,+0.00,+0.00,+0.00,+0.00,+0.00,+0.00,+0.00
each element's lowest filling  -90357.79901  1.247     Cu +0.00,+0.00,+0.00,+0.00,+0.00,+0.00,+0.00,+0.00
Our code's search              -90357.79902  1.247     Cu +0.00,+0.00,+0.00,+0.00,+0.00,+0.00,+0.00,+0.00
U-ramping                      -90357.79902  1.247     Cu +0.00,+0.00,+0.00,+0.00,+0.00,+0.00,+0.00,+0.00

### Limits

An order is the lowest only among the collinear ones that were tried, and on the one state of the open shells that they started from. Any temperature is for classical spins with fitted couplings. For an open f shell that isn't half filled, those leave out the shell's large anisotropy, and the temperature is no prediction.

## Charges and bonding of Na2Cu4TeCl8 in polymorph S4

It is one ordered structure, in space group P1.

Bader's analysis divides space at the surfaces across which the electron density has no gradient, so that each nucleus has a basin. The basins were found in the density of all electrons, rebuilt from the projector-augmented waves, with the weights of Yu and Trinkle in critic2. The smooth valence density was then added up in them, since a grid can't resolve the cusps at the nuclei.

The cell has 30 atoms, and these vectors in Å, which fix the axes x, y and z and all fractional coordinates: a₁ = (8.3770, 0.0011, 0.0497); a₂ = (1.0880, 8.9258, 0.0021); a₃ = (2.3863, 1.3342, 8.8624). The density is that of r²SCAN+rVV10 in VASP at 600 eV, on a 3×3×3 mesh of k-points, and is tabulated on a grid of 144×150×160 points.

```
       N       E                     dE             d eps       ncg     rms          rms(c)
DAV:   1    -0.270705002374E+03   -0.27071E+03   -0.12758E+01  6112   0.231E+01    0.114E+01
DAV:   2    -0.270067760344E+03    0.63724E+00   -0.11612E+01  4944   0.419E+01    0.898E+00
DAV:   3    -0.269617033602E+03    0.45073E+00   -0.26194E+00  5096   0.200E+01    0.356E+00
DAV:   4    -0.269649365827E+03   -0.32332E-01   -0.66574E-01  5856   0.714E+00    0.203E+00
DAV:   5    -0.269663297370E+03   -0.13932E-01   -0.14021E-01  6592   0.187E+00    0.990E-01
DAV:   6    -0.269661242352E+03    0.20550E-02   -0.45416E-02  6096   0.256E+00    0.575E-01
DAV:   7    -0.269660614223E+03    0.62813E-03   -0.90018E-03  5888   0.114E+00    0.410E-01
DAV:   8    -0.269660324175E+03    0.29005E-03   -0.27839E-03  6128   0.370E-01    0.229E-01
DAV:   9    -0.269660268830E+03    0.55345E-04   -0.74345E-04  6688   0.276E-01    0.146E-01
DAV:  10    -0.269660186118E+03    0.82711E-04   -0.28943E-04  5048   0.224E-01    0.686E-02
DAV:  11    -0.269660165020E+03    0.21098E-04   -0.15331E-04  4296   0.113E-01    0.298E-02
DAV:  12    -0.269660152242E+03    0.12778E-04   -0.39280E-05  3320   0.554E-02    0.197E-02
DAV:  13    -0.269660145936E+03    0.63064E-05   -0.15690E-05  2776   0.295E-02
   1 F= -.26966015E+03 E0= -.26966015E+03  d E =-.619897E-21
```

This is critic2's table, with the atoms in order of atomic number. Volumes are in bohr³, each of 0.14818 Å³. The last column has the valence electrons in each basin, and the columns cp, ncp and mult, which label the sites, aren't used. Nor are Pop and Lap, the sums of the whole density and its Laplacian, which the cusps spoil.

```
* Integrated atomic properties
# Integrable properties 1 to 4
# Id   cp   ncp   Name  Z   mult     Volume            Pop             Lap          electrons
  1    1    1      Na   11  --   6.55316150E+01  1.01490160E+01 -2.18176208E-01  6.11250173E+00
  2    2    2      Na   11  --   6.31349344E+01  1.00416639E+01  2.18772073E-01  6.11424143E+00
  3    3    3      Na   11  --   6.42591871E+01  1.00418444E+01  2.93255752E-01  6.11531297E+00
  4    4    4      Na   11  --   6.29960206E+01  1.00959600E+01 -2.09761113E-01  6.11877759E+00
  5    5    5      Cl   17  --   2.29097776E+02  1.73736640E+01  4.18109957E-01  7.68865788E+00
  6    6    6      Cl   17  --   1.97403459E+02  1.75364471E+01 -7.93134200E-01  7.55782392E+00
  7    7    7      Cl   17  --   1.89387898E+02  1.73392314E+01  2.40060496E-02  7.65134435E+00
  8    8    8      Cl   17  --   1.93314390E+02  1.73243803E+01  4.66816482E-01  7.58477806E+00
  9    9    9      Cl   17  --   1.75481614E+02  1.74096956E+01 -8.81691407E-02  7.64931379E+00
  10   10   10     Cl   17  --   1.97670249E+02  1.75587712E+01  2.77602874E-01  7.62756814E+00
  11   11   11     Cl   17  --   1.92519033E+02  1.82291341E+01 -3.54469661E-01  7.68108596E+00
  12   12   12     Cl   17  --   1.99663472E+02  1.74557474E+01  2.67523316E+00  7.66542721E+00
  13   13   13     Cl   17  --   1.81406720E+02  1.75749185E+01 -5.40436447E-01  7.54891420E+00
  14   14   14     Cl   17  --   2.05065310E+02  1.72440555E+01  9.71226250E-01  7.64783445E+00
  15   15   15     Cl   17  --   2.04009765E+02  1.76667323E+01  1.32280293E-01  7.67651366E+00
  16   16   16     Cl   17  --   2.07519640E+02  1.73528347E+01  4.49386724E-02  7.54027942E+00
  17   17   17     Cl   17  --   1.97511683E+02  1.73785275E+01 -2.60340536E-01  7.68417855E+00
  18   18   18     Cl   17  --   2.04306411E+02  1.81172136E+01 -1.48943838E-01  7.64068872E+00
  19   19   19     Cl   17  --   1.62803700E+02  1.74005244E+01 -2.43668177E-01  7.61655793E+00
  20   20   20     Cl   17  --   1.86141138E+02  1.74327561E+01  3.19900271E-01  7.63607769E+00
  21   21   21     Cu   29  --   9.61440483E+01  2.79844965E+01  5.94826241E-01  1.04299242E+01
  22   22   22     Cu   29  --   9.63491126E+01  3.15592606E+01  5.23346746E-01  1.03872790E+01
  23   23   23     Cu   29  --   9.87129151E+01  3.22744583E+01 -2.43580419E+00  1.04054235E+01
  24   24   24     Cu   29  --   9.37080927E+01  2.73677779E+01 -2.82010402E-01  1.04472162E+01
  25   25   25     Cu   29  --   9.48215617E+01  2.87805836E+01 -1.40255948E+00  1.03499774E+01
  26   26   26     Cu   29  --   1.00643901E+02  2.82287896E+01 -8.13332433E-02  1.04430842E+01
  27   27   27     Cu   29  --   9.02010975E+01  2.72855270E+01  6.60433498E-01  1.03457477E+01
  28   28   28     Cu   29  --   1.00077684E+02  2.83261902E+01 -2.42593480E-01  1.04293771E+01
  29   29   29     Te   52  --   1.50429678E+02  4.92924278E+01 -2.03714634E-01  5.06269967E+00
  30   30   30     Te   52  --   1.64567188E+02  4.95029865E+01 -1.15633571E-01  5.14139493E+00
------------------------------------------------------------------------------------------------
  Sum                            4.46487929E+03  6.51325616E+02  1.32968636E-12  2.40000001E+02
```

critic2 took 11.8 s, reading the grids included, with 16 threads (AMD EPYC).

The basins hold 240.000 of the cell's 240 valence electrons, and fill 661.63 of its 661.63 Å³. An atom's charge is the valence count that the calculation gives it, less the electrons N in its basin. Its radius is that of a sphere of the basin's volume.

| Site | Atoms | Fractional position | Valence | N | Charge (e) | Volume (Å³) | Radius (Å) |
| --- | --- | --- | --- | --- | --- | --- | --- |
| Na1 | 1 | 0.999 0.021 0.314 | 7 | 6.112 | +0.888 | 9.71 | 1.32 |
| Na2 | 1 | 0.773 0.483 0.461 | 7 | 6.114 | +0.886 | 9.36 | 1.31 |
| Na3 | 1 | 0.397 0.097 0.896 | 7 | 6.115 | +0.885 | 9.52 | 1.31 |
| Na4 | 1 | 0.995 0.781 0.891 | 7 | 6.119 | +0.881 | 9.34 | 1.31 |
| Cu1 | 1 | 0.076 0.197 0.631 | 11 | 10.430 | +0.570 | 14.25 | 1.50 |
| Cu2 | 1 | 0.312 0.425 0.295 | 11 | 10.387 | +0.613 | 14.28 | 1.50 |
| Cu3 | 1 | 0.478 0.160 0.351 | 11 | 10.405 | +0.595 | 14.63 | 1.52 |
| Cu4 | 1 | 0.288 0.891 0.583 | 11 | 10.447 | +0.553 | 13.89 | 1.49 |
| Cu5 | 1 | 0.662 0.746 0.719 | 11 | 10.350 | +0.650 | 14.05 | 1.50 |
| Cu6 | 1 | 0.611 0.713 0.122 | 11 | 10.443 | +0.557 | 14.91 | 1.53 |
| Cu7 | 1 | 0.467 0.510 0.808 | 11 | 10.346 | +0.654 | 13.37 | 1.47 |
| Cu8 | 1 | 0.773 0.381 0.094 | 11 | 10.429 | +0.571 | 14.83 | 1.52 |
| Te1 | 1 | 0.420 0.784 0.352 | 6 | 5.063 | +0.937 | 22.29 | 1.75 |
| Te2 | 1 | 0.945 0.303 0.861 | 6 | 5.141 | +0.859 | 24.39 | 1.80 |
| Cl1 | 1 | 0.045 0.031 0.005 | 7 | 7.689 | -0.689 | 33.95 | 2.01 |
| Cl2 | 1 | 0.208 0.383 0.906 | 7 | 7.558 | -0.558 | 29.25 | 1.91 |
| Cl3 | 1 | 0.074 0.329 0.398 | 7 | 7.651 | -0.651 | 28.06 | 1.89 |
| Cl4 | 1 | 0.905 0.582 0.722 | 7 | 7.585 | -0.585 | 28.65 | 1.90 |
| Cl5 | 1 | 0.364 0.128 0.609 | 7 | 7.649 | -0.649 | 26.00 | 1.84 |
| Cl6 | 1 | 0.358 0.075 0.201 | 7 | 7.628 | -0.628 | 29.29 | 1.91 |
| Cl7 | 1 | 0.008 0.959 0.612 | 7 | 7.681 | -0.681 | 28.53 | 1.90 |
| Cl8 | 1 | 0.732 0.226 0.321 | 7 | 7.665 | -0.665 | 29.59 | 1.92 |
| Cl9 | 1 | 0.417 0.512 0.485 | 7 | 7.549 | -0.549 | 26.88 | 1.86 |
| Cl10 | 1 | 0.705 0.797 0.466 | 7 | 7.648 | -0.648 | 30.39 | 1.94 |
| Cl11 | 1 | 0.659 0.882 0.907 | 7 | 7.676 | -0.676 | 30.23 | 1.93 |
| Cl12 | 1 | 0.167 0.731 0.283 | 7 | 7.540 | -0.540 | 30.75 | 1.94 |
| Cl13 | 1 | 0.866 0.596 0.148 | 7 | 7.684 | -0.684 | 29.27 | 1.91 |
| Cl14 | 1 | 0.639 0.312 0.749 | 7 | 7.641 | -0.641 | 30.28 | 1.93 |
| Cl15 | 1 | 0.502 0.489 0.082 | 7 | 7.617 | -0.617 | 24.13 | 1.79 |
| Cl16 | 1 | 0.347 0.744 0.798 | 7 | 7.636 | -0.636 | 27.58 | 1.87 |

For an error bar the charges were found again in r²SCAN with lighter settings: 500 eV, a 2×2×2 mesh, a grid of 120×128×128 points and no rVV10.

```
* Integrated atomic properties
# Integrable properties 1 to 4
# Id   cp   ncp   Name  Z   mult     Volume            Pop             Lap          electrons
  1    1    1      Na   11  --   6.56535037E+01  1.02295888E+01  5.58389101E-02  6.11165513E+00
  2    2    2      Na   11  --   6.33023040E+01  1.02915635E+01  3.42087487E-01  6.11364051E+00
  3    3    3      Na   11  --   6.43744355E+01  9.96352154E+00  4.66438063E-01  6.11450343E+00
  4    4    4      Na   11  --   6.31664450E+01  1.01732383E+01  5.09008932E-01  6.11817835E+00
  5    5    5      Cl   17  --   2.29145303E+02  1.75100950E+01 -4.05820626E-01  7.68897044E+00
  6    6    6      Cl   17  --   1.97473583E+02  2.15865164E+01  7.37605641E-01  7.55782191E+00
  7    7    7      Cl   17  --   1.89331575E+02  1.96122591E+01  3.56953598E-01  7.65059338E+00
  8    8    8      Cl   17  --   1.93545908E+02  1.69844637E+01 -8.44312815E-01  7.58576509E+00
  9    9    9      Cl   17  --   1.75446313E+02  1.76294069E+01  1.24795646E+00  7.65012260E+00
  10   10   10     Cl   17  --   1.97587494E+02  1.74050016E+01  1.19785546E-01  7.62716074E+00
  11   11   11     Cl   17  --   1.92555051E+02  1.75017263E+01 -1.30765731E+00  7.68195224E+00
  12   12   12     Cl   17  --   1.99688506E+02  1.95258668E+01 -1.25549506E+00  7.66496302E+00
  13   13   13     Cl   17  --   1.81311020E+02  1.76211327E+01  9.40412538E-01  7.54793915E+00
  14   14   14     Cl   17  --   2.05069205E+02  1.73377428E+01  2.33353909E-01  7.64787510E+00
  15   15   15     Cl   17  --   2.04197679E+02  2.02793110E+01 -1.59546483E-01  7.67646572E+00
  16   16   16     Cl   17  --   2.07671233E+02  1.72434179E+01  1.72005237E-01  7.53965850E+00
  17   17   17     Cl   17  --   1.97389272E+02  1.84773102E+01  8.07805974E-01  7.68468207E+00
  18   18   18     Cl   17  --   2.04403770E+02  1.80112295E+01 -5.03509444E-01  7.64170175E+00
  19   19   19     Cl   17  --   1.62502664E+02  1.71169937E+01 -4.93103239E-01  7.61713793E+00
  20   20   20     Cl   17  --   1.86275163E+02  1.75743537E+01 -1.08126036E-01  7.63697255E+00
  21   21   21     Cu   29  --   9.58766919E+01  3.22888397E+01 -6.28620491E-01  1.04274971E+01
  22   22   22     Cu   29  --   9.64760345E+01  2.69614072E+01 -1.64745684E+00  1.03882916E+01
  23   23   23     Cu   29  --   9.88513851E+01  2.72555355E+01  1.15622224E+00  1.04060878E+01
  24   24   24     Cu   29  --   9.35300727E+01  2.73101968E+01 -3.59035226E-01  1.04459144E+01
  25   25   25     Cu   29  --   9.44901120E+01  2.70086333E+01  6.23605389E-02  1.03474900E+01
  26   26   26     Cu   29  --   1.00314648E+02  2.73407440E+01  2.34734836E-01  1.04414274E+01
  27   27   27     Cu   29  --   9.03086631E+01  2.73534623E+01 -9.05222492E-01  1.03469660E+01
  28   28   28     Cu   29  --   9.96622230E+01  2.89569475E+01 -6.62879822E-02  1.04271890E+01
  29   29   29     Te   52  --   1.50650019E+02  4.91139483E+01  5.28377806E-02  5.06752675E+00
  30   30   30     Te   52  --   1.64629018E+02  4.97915961E+01  1.18878635E+00  5.14385321E+00
------------------------------------------------------------------------------------------------
  Sum                            4.46487929E+03  6.55456050E+02 -1.79856130E-14  2.40000003E+02
```

critic2 took 4.1 s, reading the grids included, with 16 threads (AMD EPYC).

Then they were found with those settings in the hybrid HSE06.

```
       N       E                     dE             d eps       ncg     rms          rms(c)
DAV:   1    -0.111860267681E+03   -0.11186E+03   -0.36084E+00  3435   0.184E+01    0.388E+00
DAV:   2    -0.111838543723E+03    0.21724E-01   -0.16939E+00  2535   0.124E+01    0.430E+00
DAV:   3    -0.111820200355E+03    0.18343E-01   -0.35813E-01  3720   0.382E+00    0.379E+00
DAV:   4    -0.111821218425E+03   -0.10181E-02   -0.59412E-02  3225   0.124E+00    0.292E+00
DAV:   5    -0.111816836321E+03    0.43821E-02   -0.13488E-02  2790   0.979E-01    0.204E+00
DAV:   6    -0.111814993697E+03    0.18426E-02   -0.46337E-03  2460   0.381E-01    0.144E+00
DAV:   7    -0.111813879702E+03    0.11140E-02   -0.48604E-04  1440   0.144E-01    0.107E+00
DAV:   8    -0.111813286108E+03    0.59359E-03   -0.62953E-04  1440   0.118E-01    0.801E-01
DAV:   9    -0.111812991887E+03    0.29422E-03   -0.36935E-04  1440   0.103E-01    0.590E-01
DAV:  10    -0.111812843999E+03    0.14789E-03   -0.32257E-04  1440   0.104E-01    0.438E-01
DAV:  11    -0.111812775694E+03    0.68305E-04   -0.23768E-04  1440   0.791E-02    0.319E-01
DAV:  12    -0.111812746788E+03    0.28906E-04   -0.17422E-04  1440   0.667E-02    0.238E-01
DAV:  13    -0.111812736596E+03    0.10192E-04   -0.12624E-04  1440   0.588E-02    0.174E-01
DAV:  14    -0.111812735015E+03    0.15811E-05   -0.91624E-05  1440   0.464E-02
   1 F= -.11181274E+03 E0= -.11181274E+03  d E =-.447623E-24
```

```
* Integrated atomic properties
# Integrable properties 1 to 4
# Id   cp   ncp   Name  Z   mult     Volume            Pop             Lap          electrons
  1    1    1      Na   11  --   6.59863479E+01  1.02319485E+01 -1.72567140E-02  6.11396137E+00
  2    2    2      Na   11  --   6.36548652E+01  1.02938223E+01  4.41896204E-01  6.11574685E+00
  3    3    3      Na   11  --   6.46940882E+01  9.96579078E+00  4.80858572E-01  6.11672536E+00
  4    4    4      Na   11  --   6.34738465E+01  1.01756079E+01  4.35547525E-01  6.12035571E+00
  5    5    5      Cl   17  --   2.29411055E+02  1.75090446E+01 -1.88246902E-01  7.68910480E+00
  6    6    6      Cl   17  --   1.97538959E+02  2.15743637E+01  1.35813533E+00  7.54645548E+00
  7    7    7      Cl   17  --   1.89770033E+02  1.96088131E+01  3.87853143E-01  7.64708306E+00
  8    8    8      Cl   17  --   1.94061934E+02  1.69818036E+01 -7.57185018E-01  7.58349034E+00
  9    9    9      Cl   17  --   1.76006638E+02  1.76244114E+01  1.48861704E+00  7.64484705E+00
  10   10   10     Cl   17  --   1.98375658E+02  1.74082190E+01  4.91082452E-02  7.63061705E+00
  11   11   11     Cl   17  --   1.93097651E+02  1.75001106E+01 -1.01074544E+00  7.68000728E+00
  12   12   12     Cl   17  --   2.00168176E+02  1.95216642E+01 -1.32797066E+00  7.66073535E+00
  13   13   13     Cl   17  --   1.81888158E+02  1.76182422E+01  8.21738080E-01  7.54512083E+00
  14   14   14     Cl   17  --   2.06151505E+02  1.73449092E+01  2.08687877E-01  7.65500839E+00
  15   15   15     Cl   17  --   2.05035882E+02  2.02788815E+01 -1.60272472E-01  7.67569014E+00
  16   16   16     Cl   17  --   2.07749764E+02  1.72386378E+01  2.53009935E-01  7.53531126E+00
  17   17   17     Cl   17  --   1.97931653E+02  1.84769666E+01  7.12006573E-01  7.68415247E+00
  18   18   18     Cl   17  --   2.05339955E+02  1.80154648E+01 -2.24564085E-01  7.64617138E+00
  19   19   19     Cl   17  --   1.63333962E+02  1.71110189E+01 -3.93687047E-01  7.61106356E+00
  20   20   20     Cl   17  --   1.86946984E+02  1.75713131E+01 -1.57455747E-01  7.63358377E+00
  21   21   21     Cu   29  --   9.52380661E+01  3.23187677E+01 -1.23322402E+00  1.04575317E+01
  22   22   22     Cu   29  --   9.55897543E+01  2.69776657E+01 -2.09366937E+00  1.04041322E+01
  23   23   23     Cu   29  --   9.79755414E+01  2.72729160E+01  1.22121624E+00  1.04231588E+01
  24   24   24     Cu   29  --   9.29386915E+01  2.73382488E+01 -3.67294126E-01  1.04736428E+01
  25   25   25     Cu   29  --   9.39511514E+01  2.70421352E+01  1.16305629E-01  1.03805310E+01
  26   26   26     Cu   29  --   9.93968287E+01  2.73687056E+01  2.64599224E-01  1.04691404E+01
  27   27   27     Cu   29  --   8.99388951E+01  2.73851042E+01 -9.17668326E-01  1.03783352E+01
  28   28   28     Cu   29  --   9.88979365E+01  2.89856499E+01  2.62876641E-02  1.04561816E+01
  29   29   29     Te   52  --   1.48789441E+02  4.90332119E+01 -2.60889839E-02  4.98737330E+00
  30   30   30     Te   52  --   1.61545872E+02  4.96815772E+01  6.09461628E-01  5.03474428E+00
------------------------------------------------------------------------------------------------
  Sum                            4.46487929E+03  6.55455016E+02  4.31199521E-12  2.40000003E+02
```

The error bar is the root of the sum of the squares of the two changes in each element's mean. It covers the settings and the choice between these two functionals, and not the choice of how to divide space.

| Element | First run (e) | Lighter settings (e) | HSE06 (e) | ± |
| --- | --- | --- | --- | --- |
| Na | +0.885 | +0.886 | +0.883 | 0.002 |
| Cu | +0.595 | +0.596 | +0.570 | 0.026 |
| Te | +0.898 | +0.894 | +0.989 | 0.095 |
| Cl | -0.631 | -0.631 | -0.629 | 0.002 |

Hirshfeld's rule divides space otherwise. It shares the density at each point among the atoms in proportion to their free, neutral densities, and usually gives smaller charges. Here it was applied to the smooth valence density of the first run.

```
* Integrated atomic properties
# Integrable properties 1 to 4
# Id   cp   ncp   Name  Z   mult     Volume            Pop             Lap          electrons
  1    1    1      Na   11  --   1.65322042E+02  1.08796950E+01  1.71437780E+00  6.83607119E+00
  2    2    2      Na   11  --   1.43682058E+02  1.07921607E+01  1.76249789E+00  6.85625278E+00
  3    3    3      Na   11  --   1.61072531E+02  1.07767032E+01  1.71672661E+00  6.84307920E+00
  4    4    4      Na   11  --   1.55491074E+02  1.08351556E+01  1.71354944E+00  6.85060968E+00
  5    5    5      Cl   17  --   1.69739819E+02  1.68744914E+01 -1.08693193E+00  7.18753808E+00
  6    6    6      Cl   17  --   1.59089590E+02  1.70983329E+01 -8.51853596E-01  7.11275570E+00
  7    7    7      Cl   17  --   1.48715270E+02  1.68572607E+01 -5.55692345E-01  7.16736275E+00
  8    8    8      Cl   17  --   1.55031593E+02  1.68618017E+01 -8.79577313E-01  7.11679660E+00
  9    9    9      Cl   17  --   1.40721442E+02  1.69101887E+01 -5.82954417E-01  7.14728020E+00
  10   10   10     Cl   17  --   1.52835173E+02  1.70681300E+01 -7.99408903E-01  7.13323401E+00
  11   11   11     Cl   17  --   1.50806189E+02  1.77257120E+01 -7.03034179E-01  7.17666524E+00
  12   12   12     Cl   17  --   1.53186165E+02  1.69595974E+01 -5.97496849E-01  7.16748897E+00
  13   13   13     Cl   17  --   1.49788499E+02  1.71167739E+01 -8.61104538E-01  7.08359554E+00
  14   14   14     Cl   17  --   1.58270467E+02  1.67678767E+01 -8.34380585E-01  7.16884622E+00
  15   15   15     Cl   17  --   1.56708038E+02  1.71677247E+01 -6.50603559E-01  7.17610526E+00
  16   16   16     Cl   17  --   1.68139188E+02  1.69145206E+01 -9.00481482E-01  7.09445492E+00
  17   17   17     Cl   17  --   1.54108774E+02  1.68812851E+01 -6.96723327E-01  7.18600094E+00
  18   18   18     Cl   17  --   1.59042427E+02  1.76491795E+01 -7.83678049E-01  7.17059886E+00
  19   19   19     Cl   17  --   1.32831695E+02  1.69168072E+01 -4.99807600E-01  7.12897134E+00
  20   20   20     Cl   17  --   1.45588315E+02  1.69370911E+01 -5.97194188E-01  7.13793725E+00
  21   21   21     Cu   29  --   1.22626624E+02  2.84027489E+01 -1.86313950E-02  1.08397002E+01
  22   22   22     Cu   29  --   1.29554582E+02  3.20290203E+01  3.41931267E-01  1.08611111E+01
  23   23   23     Cu   29  --   1.29270069E+02  3.27251402E+01  1.95117467E-01  1.08602224E+01
  24   24   24     Cu   29  --   1.17586156E+02  2.77786363E+01 -2.97106725E-02  1.08501390E+01
  25   25   25     Cu   29  --   1.25269789E+02  2.92616409E+01  3.36706177E-01  1.08363564E+01
  26   26   26     Cu   29  --   1.26164376E+02  2.86419941E+01 -2.40710270E-02  1.08484306E+01
  27   27   27     Cu   29  --   1.22764229E+02  2.77720003E+01  3.67903841E-01  1.08373543E+01
  28   28   28     Cu   29  --   1.26138273E+02  2.87450926E+01 -7.13924671E-03  1.08396889E+01
  29   29   29     Te   52  --   1.85416982E+02  4.99229350E+01  1.94134741E+00  5.74380542E+00
  30   30   30     Te   52  --   1.99917863E+02  5.00559194E+01  1.87031729E+00  5.74154833E+00
------------------------------------------------------------------------------------------------
  Sum                            4.46487929E+03  6.51325616E+02  1.09476650E-10  2.40000001E+02
```

critic2 took 24.2 s, reading the grids included, with 16 threads (AMD EPYC).

| Element | Valence | Mean N | Hirshfeld charge (e) | Bader charge (e) |
| --- | --- | --- | --- | --- |
| Na | 7 | 6.847 | +0.153 | +0.885 |
| Cu | 11 | 10.847 | +0.153 | +0.595 |
| Te | 6 | 5.743 | +0.257 | +0.898 |
| Cl | 7 | 7.147 | -0.147 | -0.631 |

The nominal charges are oxidation states that were assumed with the composition, and not calculated, so they need not be this structure's. Against them the mean Bader charges are Na +0.88 for +1 (88%), Cu +0.60 for +2 (30%), Te +0.90 for -2 (the opposite sign) and Cl -0.63 for -1 (63%).

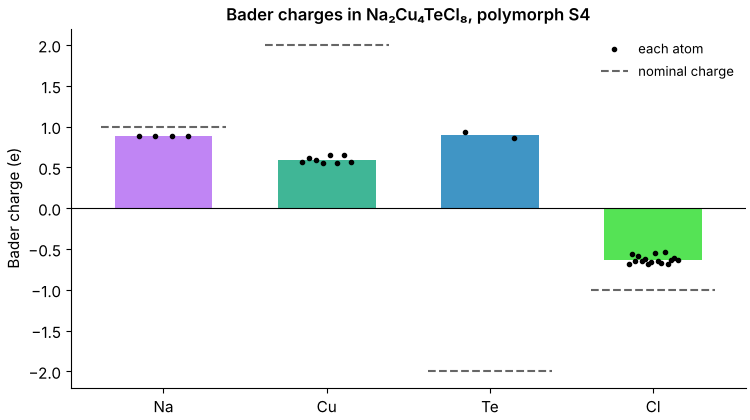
The Bader charge of each atom (dots) and each element's mean (bars), with the assumed nominal charges (dashed).

Neighbours are pairs with no third atom in the sphere that they span, and within 1.2 times either atom's nearest distance, with each distance scaled by the two covalent radii. A contact with under a fifth of the density of the densest one between the same elements is left out, as is one whose line dips twice. Along each pair's straight line the density of all electrons was interpolated, and its least value found. That lies close to the bond critical point of an unbent bond. It is low where closed shells touch, and higher where electrons are shared. Its place divides the distance into two radii.

| Pair | Distance (Å) | In the cell | Least density (e/Å³) | First radius (Å) | Second radius (Å) |
| --- | --- | --- | --- | --- | --- |
| Cu1–Te2 | 2.424 | 1 | 0.518 | 1.07 | 1.36 |
| Cu8–Te2 | 2.428 | 1 | 0.515 | 1.07 | 1.36 |
| Cu4–Te1 | 2.439 | 1 | 0.508 | 1.07 | 1.37 |
| Cu6–Te1 | 2.445 | 1 | 0.503 | 1.08 | 1.37 |
| Te1–Cl12 | 2.488 | 1 | 0.520 | 1.19 | 1.29 |
| Te1–Cl9 | 2.539 | 1 | 0.469 | 1.22 | 1.32 |
| Te2–Cl2 | 2.556 | 1 | 0.457 | 1.25 | 1.30 |
| Te2–Cl4 | 2.633 | 1 | 0.395 | 1.29 | 1.34 |
| Te2–Cl1 | 2.733 | 1 | 0.323 | 1.34 | 1.39 |
| Cu2–Cl3 | 2.184 | 1 | 0.581 | 1.00 | 1.18 |
| Cu3–Cl6 | 2.192 | 1 | 0.571 | 1.01 | 1.18 |
| Cu7–Cl14 | 2.202 | 1 | 0.563 | 1.01 | 1.19 |
| Cu3–Cl8 | 2.212 | 1 | 0.549 | 1.02 | 1.19 |
| Cu2–Cl15 | 2.218 | 1 | 0.539 | 1.02 | 1.20 |
| Cu7–Cl16 | 2.221 | 1 | 0.534 | 1.02 | 1.20 |
| Cu5–Cl10 | 2.247 | 1 | 0.509 | 1.03 | 1.21 |
| Cu6–Cl11 | 2.263 | 1 | 0.492 | 1.04 | 1.22 |
| Cu8–Cl8 | 2.277 | 1 | 0.476 | 1.02 | 1.25 |
| Cu1–Cl3 | 2.283 | 1 | 0.471 | 1.05 | 1.23 |
| Cu5–Cl11 | 2.295 | 1 | 0.459 | 1.03 | 1.26 |
| Cu4–Cl7 | 2.304 | 1 | 0.452 | 1.04 | 1.27 |
| Cu3–Cl5 | 2.311 | 1 | 0.439 | 1.06 | 1.25 |
| Cu6–Cl13 | 2.312 | 1 | 0.444 | 1.04 | 1.27 |
| Cu4–Cl16 | 2.323 | 1 | 0.430 | 1.05 | 1.28 |
| Cu1–Cl7 | 2.324 | 1 | 0.431 | 1.05 | 1.28 |
| Cu8–Cl13 | 2.344 | 1 | 0.413 | 1.05 | 1.29 |
| Cu4–Cl5 | 2.356 | 1 | 0.402 | 1.06 | 1.30 |
| Cu5–Cl4 | 2.369 | 1 | 0.392 | 1.09 | 1.28 |
| Cu1–Cl5 | 2.385 | 1 | 0.378 | 1.07 | 1.31 |
| Cu8–Cl15 | 2.388 | 1 | 0.374 | 1.07 | 1.31 |
| Cu6–Cl15 | 2.431 | 1 | 0.344 | 1.09 | 1.34 |
| Cu2–Cl9 | 2.445 | 1 | 0.334 | 1.10 | 1.34 |
| Cu7–Cl2 | 2.455 | 1 | 0.323 | 1.13 | 1.33 |
| Cu5–Cl16 | 2.550 | 1 | 0.270 | 1.15 | 1.40 |
| Cu7–Cl15 | 2.607 | 1 | 0.240 | 1.20 | 1.41 |
| Cu2–Cl12 | 2.861 | 1 | 0.146 | 1.32 | 1.54 |
| Cu2–Cu3 | 2.649 | 1 | 0.205 | 1.32 | 1.32 |
| Cu5–Cu7 | 2.722 | 1 | 0.181 | 1.36 | 1.36 |
| Na2–Cl3 | 2.699 | 1 | 0.102 | 1.11 | 1.59 |
| Na4–Cl13 | 2.707 | 1 | 0.101 | 1.11 | 1.60 |
| Na1–Cl8 | 2.710 | 1 | 0.099 | 1.11 | 1.60 |
| Na3–Cl5 | 2.715 | 1 | 0.096 | 1.11 | 1.60 |
| Na3–Cl6 | 2.736 | 1 | 0.091 | 1.12 | 1.61 |
| Na1–Cl7 | 2.745 | 1 | 0.092 | 1.13 | 1.62 |
| Na3–Cl11 | 2.750 | 1 | 0.091 | 1.13 | 1.62 |
| Na4–Cl1 | 2.764 | 1 | 0.088 | 1.13 | 1.63 |
| Na4–Cl7 | 2.774 | 1 | 0.086 | 1.14 | 1.64 |
| Na1–Cl1 | 2.776 | 1 | 0.087 | 1.14 | 1.64 |
| Na2–Cl10 | 2.817 | 1 | 0.080 | 1.15 | 1.66 |
| Na4–Cl11 | 2.829 | 1 | 0.076 | 1.16 | 1.67 |
| Na2–Cl13 | 2.831 | 1 | 0.075 | 1.16 | 1.67 |
| Na1–Cl12 | 2.839 | 1 | 0.074 | 1.16 | 1.68 |
| Na4–Cl16 | 2.842 | 1 | 0.071 | 1.17 | 1.68 |
| Na3–Cl2 | 2.853 | 1 | 0.072 | 1.17 | 1.68 |
| Na4–Cl4 | 2.857 | 1 | 0.071 | 1.17 | 1.69 |
| Na2–Cl14 | 2.860 | 1 | 0.072 | 1.17 | 1.69 |
| Na3–Cl14 | 2.875 | 1 | 0.068 | 1.18 | 1.70 |
| Na2–Cl9 | 2.910 | 1 | 0.063 | 1.16 | 1.75 |
| Na2–Cl8 | 2.941 | 1 | 0.059 | 1.18 | 1.76 |
| Na3–Cl1 | 2.958 | 1 | 0.058 | 1.18 | 1.77 |
| Na1–Cl6 | 2.985 | 1 | 0.053 | 1.19 | 1.79 |
| Na1–Cl3 | 3.177 | 1 | 0.035 | 1.27 | 1.91 |
| Na2–Cl4 | 3.201 | 1 | 0.033 | 1.28 | 1.92 |
| Na1–Cl10 | 3.240 | 1 | 0.029 | 1.30 | 1.94 |
| Na4–Cu4 | 3.327 | 1 | 0.040 | 1.33 | 2.00 |
| Na4–Cu6 | 3.420 | 1 | 0.044 | 1.30 | 2.12 |
| Na2–Cu5 | 3.526 | 1 | 0.034 | 1.34 | 2.19 |
| Na2–Cu7 | 3.574 | 1 | 0.032 | 1.36 | 2.22 |

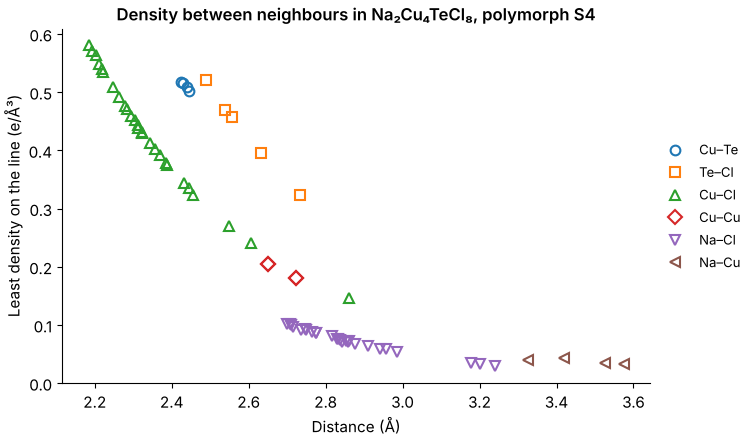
The least electron density on the straight line between each pair of neighbours, against their distance.

This is the density in e/Å³ along the densest contact of each pair of elements, against the share of the way from the first atom to the second.

| Share | Cu–Te, 2.42 Å | Te–Cl, 2.49 Å | Cu–Cl, 2.18 Å | Cu–Cu, 2.65 Å | Na–Cl, 2.70 Å | Na–Cu, 3.42 Å |
| --- | --- | --- | --- | --- | --- | --- |
| 0.15 | 24.9 | 28.8 | 31.9 | 18.5 | 7.39 | 3.17 |
| 0.20 | 9.27 | 12.6 | 13.7 | 6.28 | 2.56 | 0.829 |
| 0.25 | 3.4 | 4.56 | 5.36 | 2.27 | 0.894 | 0.234 |
| 0.30 | 1.44 | 1.82 | 2.22 | 0.973 | 0.332 | 0.0821 |
| 0.35 | 0.777 | 0.944 | 1.08 | 0.502 | 0.149 | 0.0471 |
| 0.40 | 0.563 | 0.641 | 0.685 | 0.307 | 0.103 | 0.0442 |
| 0.45 | 0.518 | 0.535 | 0.583 | 0.229 | 0.117 | 0.0512 |
| 0.50 | 0.566 | 0.526 | 0.626 | 0.205 | 0.171 | 0.0634 |
| 0.55 | 0.677 | 0.593 | 0.776 | 0.222 | 0.269 | 0.0807 |
| 0.60 | 0.867 | 0.74 | 1.01 | 0.295 | 0.436 | 0.109 |
| 0.65 | 1.24 | 0.981 | 1.34 | 0.482 | 0.705 | 0.16 |
| 0.70 | 2.22 | 1.32 | 1.71 | 0.945 | 1.1 | 0.275 |
| 0.75 | 5.22 | 1.71 | 2.08 | 2.23 | 1.62 | 0.613 |
| 0.80 | 13.9 | 2.2 | 3.02 | 6.23 | 2.12 | 1.83 |
| 0.85 | 30.4 | 5.39 | 10 | 18.5 | 3.88 | 7.18 |

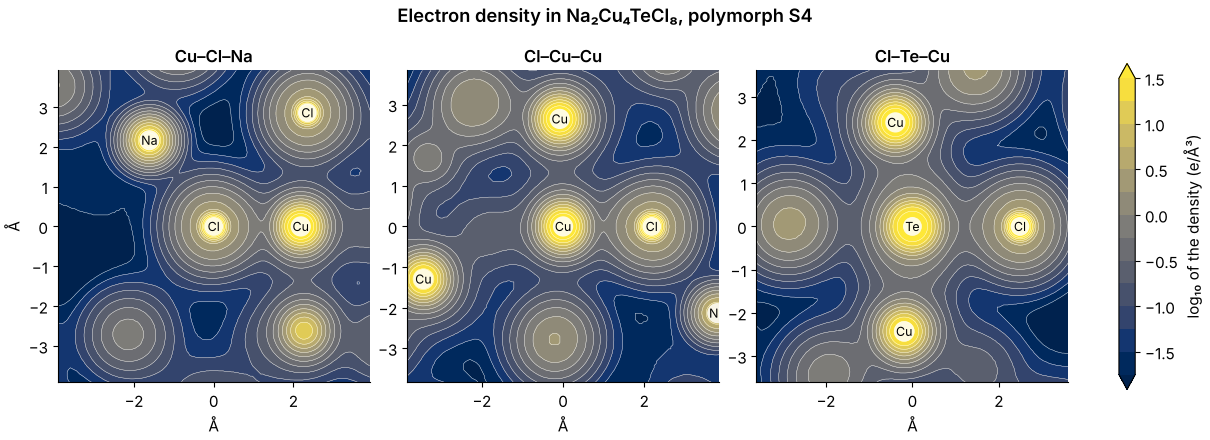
The density of all electrons in planes through Cu–Cl–Na, Cl–Cu–Cu and Cl–Te–Cu, with contours a quarter of a decade apart. Atoms within 0.35 Å of a plane are labelled.

The electron localisation function, ELF, is near 1 where electrons pair, 0.5 in a uniform gas, and near 0 between closed shells. It was found from the smooth valence orbitals on a grid of 50×54×56 points, so it is only qualitative near a nucleus, and means nothing inside the cores. These are its values along the same lines.

| Share | Cu–Te | Te–Cl | Cu–Cl | Cu–Cu | Na–Cl | Na–Cu |
| --- | --- | --- | --- | --- | --- | --- |
| 0.25 | 0.15 | 0.70 | 0.08 | 0.23 | 0.33 | 0.16 |
| 0.30 | 0.19 | 0.69 | 0.14 | 0.26 | 0.18 | 0.02 |
| 0.35 | 0.17 | 0.67 | 0.14 | 0.24 | 0.03 | 0.01 |
| 0.40 | 0.20 | 0.63 | 0.14 | 0.22 | 0.02 | 0.02 |
| 0.45 | 0.38 | 0.62 | 0.21 | 0.20 | 0.13 | 0.04 |
| 0.50 | 0.64 | 0.64 | 0.45 | 0.17 | 0.48 | 0.06 |
| 0.55 | 0.82 | 0.70 | 0.71 | 0.17 | 0.77 | 0.07 |
| 0.60 | 0.90 | 0.76 | 0.84 | 0.18 | 0.86 | 0.09 |
| 0.65 | 0.93 | 0.81 | 0.87 | 0.21 | 0.89 | 0.11 |
| 0.70 | 0.93 | 0.82 | 0.86 | 0.23 | 0.90 | 0.12 |
| 0.75 | 0.91 | 0.78 | 0.81 | 0.21 | 0.89 | 0.17 |

| Pair | Mean ELF where the density is least |
| --- | --- |
| Cu–Te | 0.34 |
| Te–Cl | 0.55 |
| Cu–Cl | 0.19 |
| Cu–Cu | 0.16 |
| Na–Cl | 0.02 |
| Na–Cu | 0.01 |

Its maxima above 0.6 that lie over 0.45 Å from every nucleus mark bonding pairs, lone pairs, or the closed outer shell of an anion or a cation. One this close to a heavy atom can lie inside its core. In a void with almost no density the function is unreliable. Those over 0.5 Å beyond the nearest atom's covalent radius aren't listed. This is the highest beside each site.

| Nearest site | ELF | Fractional position | Distance (Å) | Next nearest | Its distance (Å) |
| --- | --- | --- | --- | --- | --- |
| Te1 | 0.94 | 0.360 0.815 0.429 | 0.82 | Cu4 | 1.64 |
| Te2 | 0.93 | 0.000 0.278 0.786 | 0.78 | Cu1 | 1.66 |
| Cl9 | 0.91 | 0.340 0.519 0.554 | 0.78 | Cu2 | 2.75 |
| Cl2 | 0.91 | 0.180 0.407 0.982 | 0.75 | Cu7 | 2.68 |
| Cl12 | 0.91 | 0.200 0.722 0.196 | 0.79 | Te1 | 2.78 |
| Cl4 | 0.91 | 0.960 0.574 0.643 | 0.76 | Cu5 | 2.76 |
| Cl3 | 0.91 | 0.060 0.259 0.357 | 0.82 | Na1 | 2.38 |
| Cl6 | 0.91 | 0.260 0.074 0.232 | 0.80 | Na1 | 2.20 |
| Cl16 | 0.91 | 0.320 0.778 0.875 | 0.79 | Cu7 | 2.67 |
| Cl8 | 0.91 | 0.740 0.278 0.375 | 0.76 | Na2 | 2.21 |
| Cl11 | 0.90 | 0.740 0.926 0.893 | 0.80 | Na4 | 2.36 |
| Cl14 | 0.90 | 0.680 0.315 0.661 | 0.80 | Na2 | 2.21 |
| Cl13 | 0.90 | 0.880 0.574 0.232 | 0.81 | Na2 | 2.13 |
| Cl5 | 0.90 | 0.400 0.130 0.679 | 0.78 | Na3 | 1.98 |
| Cl7 | 0.90 | 0.980 0.963 0.536 | 0.80 | Na1 | 2.00 |
| Cl10 | 0.90 | 0.780 0.741 0.429 | 0.80 | Na2 | 2.29 |
| Cl1 | 0.90 | 0.020 0.037 0.089 | 0.76 | Na1 | 2.03 |
| Cl15 | 0.90 | 0.460 0.500 0.018 | 0.75 | Cu7 | 1.92 |

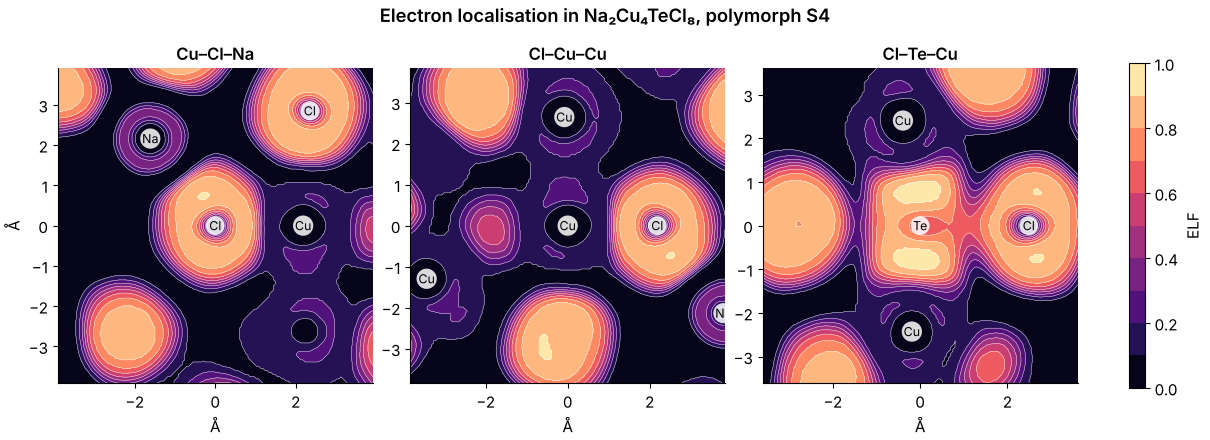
The electron localisation function of the valence electrons in planes through Cu–Cl–Na, Cl–Cu–Cu and Cl–Te–Cu. Atoms within 0.35 Å of a plane are labelled, and values inside their cores mean nothing. Any specks or ragged edges where the density is low are numerical noise.

VASP averages an electron's electrostatic energy in the smooth density over a small sphere round each nucleus. Between atoms of one element, a lower energy tends to bind the core electrons more tightly. It isn't a core level, which also feels exchange and correlation, and the true shape of the atom's own shells inside its sphere. So calculated core levels can split by more or less. These are VASP's values in eV, with the atoms in order of atomic number.

```
 average (electrostatic) potential at core
       1 -50.9191       2 -50.9138       3 -50.9573       4 -50.8762       5-150.8561
       6-151.4360       7-151.0606       8-151.4120       9-151.3659      10-151.4444
      11-151.0388      12-151.1301      13-151.6810      14-151.0545      15-151.0956
      16-151.3819      17-150.9608      18-151.0956      19-151.6281      20-151.4982
      21 -61.1463      22 -60.5954      23 -60.7127      24 -61.1668      25 -60.7225
      26 -61.1283      27 -61.0015      28 -61.1828      29 -98.4166      30 -98.2323
```

| Site | Energy at the core (eV) | Below the element's mean (eV) | Madelung potential of the Bader charges (V) | Of the nominal charges (V) |
| --- | --- | --- | --- | --- |
| Na1 | -50.919 | 0.00 | -7.78 | -10.85 |
| Na2 | -50.914 | 0.00 | -7.39 | -8.60 |
| Na3 | -50.957 | +0.04 | -7.78 | -10.00 |
| Na4 | -50.876 | -0.04 | -7.74 | -9.14 |
| Cu1 | -61.146 | +0.19 | -4.61 | -17.27 |
| Cu2 | -60.595 | -0.36 | -6.37 | -13.33 |
| Cu3 | -60.713 | -0.24 | -5.55 | -11.56 |
| Cu4 | -61.167 | +0.21 | -3.80 | -15.51 |
| Cu5 | -60.722 | -0.23 | -6.35 | -13.02 |
| Cu6 | -61.128 | +0.17 | -3.98 | -16.10 |
| Cu7 | -61.002 | +0.04 | -6.60 | -14.08 |
| Cu8 | -61.183 | +0.23 | -4.37 | -16.24 |
| Te1 | -98.417 | +0.09 | -5.21 | +12.79 |
| Te2 | -98.232 | -0.09 | -5.31 | +10.82 |
| Cl1 | -150.856 | -0.40 | +6.00 | +3.40 |
| Cl2 | -151.436 | +0.18 | +4.48 | +4.57 |
| Cl3 | -151.061 | -0.20 | +5.61 | +12.89 |
| Cl4 | -151.412 | +0.15 | +5.42 | +6.68 |
| Cl5 | -151.366 | +0.11 | +6.08 | +15.08 |
| Cl6 | -151.444 | +0.19 | +6.40 | +9.34 |
| Cl7 | -151.039 | -0.22 | +6.18 | +11.68 |
| Cl8 | -151.130 | -0.13 | +6.06 | +13.61 |
| Cl9 | -151.681 | +0.42 | +5.31 | +7.87 |
| Cl10 | -151.054 | -0.20 | +5.97 | +8.71 |
| Cl11 | -151.096 | -0.16 | +6.21 | +12.57 |
| Cl12 | -151.382 | +0.12 | +4.23 | +2.44 |
| Cl13 | -150.961 | -0.30 | +5.99 | +10.80 |
| Cl14 | -151.096 | -0.16 | +5.75 | +8.81 |
| Cl15 | -151.628 | +0.37 | +6.11 | +17.19 |
| Cl16 | -151.498 | +0.24 | +6.05 | +14.55 |

The Madelung potentials are Ewald sums over point charges at the other nuclei. A higher one binds electrons more tightly, but it leaves out the atom's own charge and the shapes of its neighbours, so it need not follow small shifts. Their energy, E = ½ Σ qV, is -2.00 eV per atom with the Bader charges and -8.00 with the nominal ones.

## Thermal expansion and heat capacity of polymorph S4

The phonons here are calculated in the learned interatomic potential that was used for the structure search.

A harmonic crystal doesn't expand. A real one does because its frequencies change with strain, so that straining it can lower the phonons' free energy at the cost of some elastic energy. Two routes are taken. The first expands to first order about the static structure, which gives every direction. The second finds the least of the free energy over several volumes, which also gives the bulk modulus against temperature, but it keeps the static shape of the cell at each volume. Neither includes the change of frequency that the phonons' own amplitudes bring.

### Polymorph S4

The structure (P1, 30 atoms) was taken from DFT and relaxed again in the learned potential, since phonons need a structure at rest in the forces that are used. Its volume went from 22.054 to 22.696 Å³ per atom, a change of 2.9%, and the furthest that an atom moved within the cell was 0.620 Å. The conventional cell is then a = 8.501, b = 9.090 and c = 9.284 Å, with α = 79.9°, β = 75.2° and γ = 83.0°.

The force constants come from moving each of the 30 atoms of the primitive cell by ±0.02 Å along three axes, in a supercell of 210 atoms whose shortest repeat is 18.2 Å. On a mesh of 8×8×8 wave vectors, which avoids Γ, the frequencies reach 11.08 THz and average 4.31 THz. The lowest is 0.07 THz, so none is imaginary.

The mesh's modes are spread as follows, per atom of the crystal. Each mode is divided among the elements by their shares of its kinetic energy.

| Frequency (THz) | All | Na | Cl | Cu | Te |
| --- | --- | --- | --- | --- | --- |
| 0.00 to 0.37 | 0.0081 | 0.0011 | 0.0027 | 0.0033 | 0.0010 |
| 0.37 to 0.74 | 0.0529 | 0.0073 | 0.0145 | 0.0250 | 0.0060 |
| 0.74 to 1.11 | 0.1262 | 0.0152 | 0.0347 | 0.0591 | 0.0171 |
| 1.11 to 1.48 | 0.2154 | 0.0214 | 0.0550 | 0.1193 | 0.0196 |
| 1.48 to 1.85 | 0.2174 | 0.0213 | 0.0630 | 0.1157 | 0.0176 |
| 1.85 to 2.22 | 0.2177 | 0.0199 | 0.0706 | 0.1125 | 0.0148 |
| 2.22 to 2.58 | 0.1768 | 0.0216 | 0.0771 | 0.0641 | 0.0140 |
| 2.58 to 2.95 | 0.1417 | 0.0193 | 0.0835 | 0.0311 | 0.0078 |
| 2.95 to 3.32 | 0.1280 | 0.0167 | 0.0864 | 0.0192 | 0.0057 |
| 3.32 to 3.69 | 0.1749 | 0.0222 | 0.1023 | 0.0437 | 0.0067 |
| 3.69 to 4.06 | 0.1167 | 0.0206 | 0.0763 | 0.0151 | 0.0047 |
| 4.06 to 4.43 | 0.0921 | 0.0131 | 0.0683 | 0.0059 | 0.0048 |
| 4.43 to 4.80 | 0.1082 | 0.0255 | 0.0685 | 0.0080 | 0.0062 |
| 4.80 to 5.17 | 0.1526 | 0.0374 | 0.0894 | 0.0126 | 0.0132 |
| 5.17 to 5.54 | 0.1863 | 0.0469 | 0.0883 | 0.0219 | 0.0293 |
| 5.54 to 5.91 | 0.1445 | 0.0451 | 0.0763 | 0.0176 | 0.0056 |
| 5.91 to 6.28 | 0.1103 | 0.0195 | 0.0701 | 0.0185 | 0.0021 |
| 6.28 to 6.65 | 0.0798 | 0.0141 | 0.0522 | 0.0128 | 0.0008 |
| 6.65 to 7.02 | 0.0693 | 0.0068 | 0.0495 | 0.0124 | 0.0006 |
| 7.02 to 7.39 | 0.0293 | 0.0013 | 0.0214 | 0.0064 | 0.0003 |
| 7.39 to 7.75 | 0.0530 | 0.0012 | 0.0403 | 0.0109 | 0.0005 |
| 7.75 to 8.12 | 0.0656 | 0.0008 | 0.0596 | 0.0047 | 0.0005 |
| 8.12 to 8.49 | 0.0333 | 0.0002 | 0.0308 | 0.0017 | 0.0005 |
| 8.49 to 8.86 | 0.0667 | 0.0007 | 0.0603 | 0.0015 | 0.0041 |
| 8.86 to 9.23 | 0.0311 | 0.0003 | 0.0253 | 0.0013 | 0.0043 |
| 9.23 to 9.60 | 0.0711 | 0.0003 | 0.0526 | 0.0115 | 0.0067 |
| 9.60 to 9.97 | 0.0311 | 0.0002 | 0.0251 | 0.0009 | 0.0049 |
| 9.97 to 10.34 | 0.0333 | 0.0000 | 0.0191 | 0.0138 | 0.0003 |
| 10.34 to 10.71 | 0.0333 | 0.0000 | 0.0185 | 0.0146 | 0.0002 |
| 10.71 to 11.08 | 0.0333 | 0.0000 | 0.0184 | 0.0149 | 0.0000 |

#### Heat capacity and entropy

With x = hν/kT, a mode adds k·x²eˣ/(eˣ − 1)² to the heat capacity, k[x/(eˣ − 1) − ln(1 − e⁻ˣ)] to the entropy, and hν/2 + kT ln(1 − e⁻ˣ) to the free energy. These are averaged over the mesh, and given per atom. The mean square frequency is 25.53 THz², which corresponds to a Debye temperature of (h/k)·√(5⟨ν²⟩/3) = 313 K.

| T (K) | Free energy (meV) | Energy (meV) | Entropy (k) | Cv (k) | Cv (J/(g K)) |
| --- | --- | --- | --- | --- | --- |
| 0 | 26.77 | 26.77 | 0.0000 | 0.0000 | 0.0000 |
| 30 | 26.43 | 27.45 | 0.3952 | 0.6977 | 0.1223 |
| 40 | 25.99 | 28.18 | 0.6359 | 0.9837 | 0.1725 |
| 50 | 25.33 | 29.14 | 0.8834 | 1.2388 | 0.2172 |
| 75 | 22.77 | 32.38 | 1.4876 | 1.7462 | 0.3062 |
| 100 | 18.96 | 36.55 | 2.0410 | 2.0947 | 0.3672 |
| 125 | 14.02 | 41.33 | 2.5354 | 2.3300 | 0.4085 |
| 150 | 8.07 | 46.53 | 2.9753 | 2.4907 | 0.4367 |
| 200 | −6.41 | 57.72 | 3.7212 | 2.6832 | 0.4704 |
| 250 | −23.80 | 69.53 | 4.3322 | 2.7867 | 0.4886 |
| 300 | −43.60 | 81.68 | 4.8461 | 2.8475 | 0.4992 |
| 350 | −65.46 | 94.04 | 5.2881 | 2.8859 | 0.5060 |
| 400 | −89.09 | 106.53 | 5.6753 | 2.9116 | 0.5105 |
| 450 | −114.30 | 119.11 | 6.0193 | 2.9295 | 0.5136 |
| 500 | −140.91 | 131.77 | 6.3287 | 2.9426 | 0.5159 |
| 600 | −197.84 | 157.20 | 6.8668 | 2.9598 | 0.5189 |
| 700 | −259.03 | 182.76 | 7.3239 | 2.9703 | 0.5207 |
| 800 | −323.89 | 208.39 | 7.7210 | 2.9771 | 0.5220 |
| 900 | −391.97 | 234.06 | 8.0720 | 2.9819 | 0.5228 |
| 1000 | −462.90 | 259.77 | 8.3863 | 2.9853 | 0.5234 |

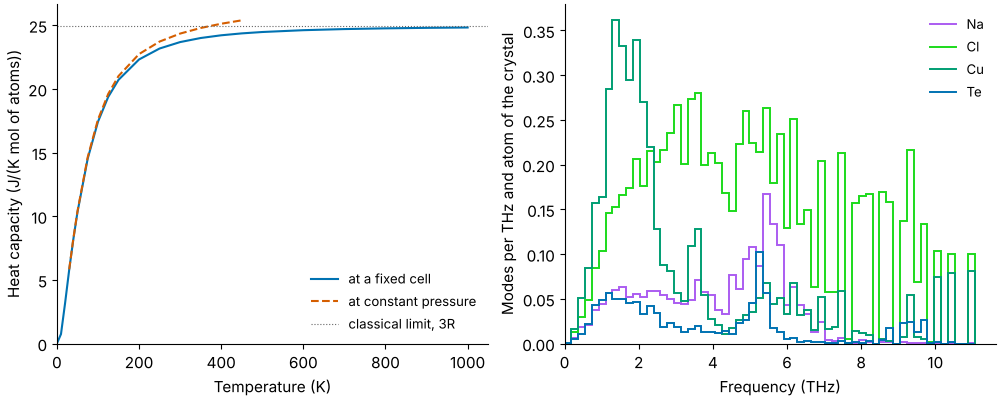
The lattice's heat capacity in S4 (left), and the density of the phonons from which it comes, divided among the elements by their shares of each mode's kinetic energy (right). The curve at constant pressure ends before the strain from warming passes 1.7% in the mean or 3% in one direction.

#### Stiffness

The cell was strained by ±0.6% in each of the six Voigt directions, with shears as engineering strains, and its atoms were relaxed each time. x, y and z are the Cartesian axes in which the conventional cell's unit vectors are a = (1.000, 0.000, 0.000), b = (0.121, 0.993, 0.000), c = (0.255, 0.146, 0.956). Stresses are in GPa, and positive in tension.

| Strain | xx | yy | zz | yz | xz | xy | Energy (meV/atom) | Largest shift (Å) |
| --- | --- | --- | --- | --- | --- | --- | --- | --- |
| +xx | 0.163 | 0.091 | 0.092 | −0.008 | 0.002 | −0.016 | 0.070 | 0.049 |
| −xx | −0.175 | −0.098 | −0.095 | 0.007 | −0.002 | 0.014 | 0.074 | 0.049 |
| +yy | 0.093 | 0.175 | 0.091 | −0.002 | −0.007 | −0.024 | 0.076 | 0.015 |
| −yy | −0.098 | −0.185 | −0.097 | 0.003 | 0.007 | 0.023 | 0.079 | 0.016 |
| +zz | 0.093 | 0.091 | 0.223 | 0.009 | −0.008 | −0.010 | 0.096 | 0.034 |
| −zz | −0.095 | −0.097 | −0.229 | −0.008 | 0.009 | 0.009 | 0.097 | 0.035 |
| +yz | −0.008 | −0.003 | 0.008 | 0.058 | −0.015 | 0.003 | 0.026 | 0.010 |
| −yz | 0.008 | 0.002 | −0.009 | −0.058 | 0.016 | −0.002 | 0.025 | 0.010 |
| +xz | 0.002 | −0.008 | −0.009 | −0.015 | 0.051 | 0.003 | 0.023 | 0.014 |
| −xz | −0.003 | 0.006 | 0.008 | 0.015 | −0.050 | −0.004 | 0.021 | 0.017 |
| +xy | −0.016 | −0.025 | −0.010 | 0.002 | 0.004 | 0.048 | 0.022 | 0.024 |
| −xy | 0.013 | 0.023 | 0.009 | −0.002 | −0.004 | −0.049 | 0.022 | 0.022 |

Each column of the stiffness is the difference between two such stresses over 0.012. So C₁₁ = (0.163 − (−0.175))/0.012 = 28.2 GPa. Making the matrix symmetric and giving it the relaxed structure's symmetry changes no entry by more than 0.1 GPa.

| C (GPa) | xx | yy | zz | yz | xz | xy |
| --- | --- | --- | --- | --- | --- | --- |
| xx | 28.2 | 15.9 | 15.7 | −1.3 | 0.3 | −2.5 |
| yy | 15.9 | 30.0 | 15.7 | −0.4 | −1.2 | −3.9 |
| zz | 15.7 | 15.7 | 37.6 | 1.4 | −1.4 | −1.6 |
| yz | −1.3 | −0.4 | 1.4 | 9.7 | −2.6 | 0.4 |
| xz | 0.3 | −1.2 | −1.4 | −2.6 | 8.5 | 0.6 |
| xy | −2.5 | −3.9 | −1.6 | 0.4 | 0.6 | 8.1 |

Its least eigenvalue is 6.2 GPa, so it resists every strain. Its inverse is the compliance S, and one over the sum of S's upper left nine entries is the static bulk modulus under even pressure, 19.8 GPa.

#### Grüneisen parameters

The force constants were calculated again in each of the twelve strained cells. A mode with eigenvector e and angular frequency ω then has γᵢ = −⟨e|∂D/∂εᵢ|e⟩/(2ω²) = −∂ln ω/∂εᵢ, where D is the dynamical matrix, and its volume parameter is the mean of γ along x, y and z. The optical modes at Γ are these. Modes within 0.005 THz share their mean. No separate long-range electric term is added to the phonons, so the splitting of longitudinal from transverse optical modes is missing at Γ and rough near it.

| Mode | THz | Mostly | γ xx | γ yy | γ zz | γ volume |
| --- | --- | --- | --- | --- | --- | --- |
| 4 | 0.77 | Cu 77% | −4.06 | −1.42 | −3.93 | −3.14 |
| 5 | 0.90 | Cu 41% | −6.35 | 2.66 | 3.04 | −0.22 |
| 6 | 1.01 | Cu 43% | −0.67 | 0.92 | −0.42 | −0.06 |
| 7 | 1.14 | Cu 55% | −0.63 | −0.25 | −0.17 | −0.35 |
| 8 | 1.16 | Cu 43% | 0.25 | 2.92 | 3.09 | 2.09 |
| 9 | 1.25 | Cu 60% | 0.43 | 0.05 | −1.69 | −0.41 |
| 10 | 1.29 | Cu 59% | −0.53 | 0.38 | 1.36 | 0.40 |
| 11 | 1.37 | Cu 74% | −2.68 | 0.47 | −2.61 | −1.60 |
| 12 | 1.46 | Cu 47% | −2.66 | 0.43 | 1.15 | −0.36 |
| 13 | 1.56 | Cu 54% | 0.16 | 0.40 | −0.27 | 0.10 |
| 14 | 1.56 | Cu 57% | 0.16 | 0.40 | −0.27 | 0.10 |
| 15 | 1.65 | Cu 41% | 1.46 | 1.17 | 0.21 | 0.95 |
| 16 | 1.69 | Cu 69% | −0.64 | 0.85 | −0.23 | −0.01 |
| 17 | 1.71 | Cu 65% | 0.41 | 0.20 | 0.01 | 0.21 |
| 18 | 1.75 | Cu 43% | 1.10 | 1.14 | 0.17 | 0.80 |
| 19 | 1.87 | Cu 46% | 2.31 | 1.64 | 0.06 | 1.34 |
| 20 | 1.90 | Cu 54% | −0.06 | −0.01 | −0.50 | −0.19 |
| 21 | 1.92 | Cu 45% | 0.21 | 0.76 | −0.04 | 0.31 |
| 22 | 1.99 | Cu 59% | 1.29 | 0.73 | 0.53 | 0.85 |
| 23 | 2.05 | Cu 49% | 1.31 | 0.79 | 0.22 | 0.77 |
| 24 | 2.11 | Cu 63% | 0.29 | 0.81 | −0.10 | 0.34 |
| 25 | 2.20 | Cu 47% | 0.80 | 0.49 | 0.20 | 0.50 |
| 26 | 2.24 | Cu 47% | 0.12 | 0.51 | 0.12 | 0.25 |
| 27 | 2.32 | Cu 52% | 0.97 | 0.50 | 0.57 | 0.68 |
| 28 | 2.34 | Cu 46% | 0.11 | 0.45 | 0.16 | 0.24 |
| 29 | 2.41 | Cl 39% | −0.58 | 0.65 | −0.15 | −0.03 |
| 30 | 2.53 | Cl 63% | 1.61 | 1.64 | 0.01 | 1.09 |
| 31 | 2.62 | Cl 61% | 1.99 | 1.71 | −0.05 | 1.22 |
| 32 | 2.64 | Cl 63% | 0.90 | 1.24 | 0.62 | 0.92 |
| 33 | 2.79 | Cl 61% | 0.67 | 1.27 | 0.94 | 0.96 |
| 34 | 2.90 | Cl 61% | 0.41 | 0.67 | 0.84 | 0.64 |
| 35 | 2.99 | Cl 52% | −0.50 | 0.45 | 0.76 | 0.24 |
| 36 | 3.02 | Cl 71% | 0.55 | 1.11 | 0.49 | 0.72 |
| 37 | 3.03 | Cl 76% | 1.08 | 1.40 | 0.51 | 1.00 |
| 38 | 3.20 | Cl 70% | 1.03 | 1.33 | 1.02 | 1.13 |
| 39 | 3.24 | Cl 68% | 0.04 | 1.12 | 0.47 | 0.54 |
| 40 | 3.39 | Cl 52% | 0.76 | 0.83 | 0.80 | 0.80 |
| 41 | 3.46 | Cl 58% | 1.56 | 1.51 | 0.33 | 1.13 |
| 42 | 3.57 | Cl 52% | 0.86 | 1.13 | 0.70 | 0.90 |
| 43 | 3.63 | Cl 66% | 1.06 | 1.65 | −0.27 | 0.81 |
| 44 | 3.73 | Cl 46% | 0.99 | 1.15 | 0.83 | 0.99 |
| 45 | 3.75 | Cl 42% | 0.70 | 1.48 | 0.16 | 0.78 |
| 46 | 3.84 | Cl 75% | 1.53 | 1.13 | 0.70 | 1.12 |
| 47 | 3.97 | Cl 75% | 0.74 | 1.09 | 0.58 | 0.80 |
| 48 | 4.07 | Cl 79% | 1.10 | 1.08 | 1.35 | 1.18 |
| 49 | 4.24 | Cl 76% | 1.46 | 1.13 | 1.61 | 1.40 |
| 50 | 4.31 | Cl 74% | 1.67 | 1.05 | 1.09 | 1.27 |
| 51 | 4.46 | Cl 49% | 2.25 | 0.68 | 1.00 | 1.31 |
| 52 | 4.61 | Cl 73% | 1.23 | 1.17 | 0.76 | 1.05 |
| 53 | 4.75 | Cl 64% | 1.36 | 1.00 | 1.79 | 1.38 |
| 54 | 4.84 | Cl 65% | 1.48 | 1.95 | 0.91 | 1.45 |
| 55 | 4.87 | Cl 64% | 1.01 | 1.19 | 2.06 | 1.42 |
| 56 | 4.94 | Cl 54% | 0.84 | 1.15 | 2.46 | 1.48 |
| 57 | 4.97 | Cl 64% | 1.17 | 1.13 | 1.41 | 1.24 |
| 58 | 5.15 | Na 40% | 1.35 | 1.31 | 2.36 | 1.68 |
| 59 | 5.25 | Cl 38% | 0.91 | 1.20 | 1.36 | 1.16 |
| 60 | 5.29 | Cl 62% | 1.12 | 1.21 | 1.08 | 1.13 |
| 61 | 5.36 | Cl 49% | 1.28 | 1.50 | 2.27 | 1.68 |
| 62 | 5.44 | Cl 53% | 1.43 | 1.92 | 1.51 | 1.62 |
| 63 | 5.46 | Cl 43% | 1.13 | 1.49 | 1.44 | 1.36 |
| 64 | 5.55 | Cl 40% | 1.21 | 1.18 | 1.38 | 1.26 |
| 65 | 5.64 | Cl 66% | 0.46 | 1.38 | 1.29 | 1.04 |
| 66 | 5.67 | Na 45% | 1.61 | 1.66 | 2.46 | 1.91 |
| 67 | 5.80 | Cl 59% | 1.42 | 1.53 | 0.81 | 1.26 |
| 68 | 5.81 | Cl 45% | 0.98 | 1.46 | 1.57 | 1.33 |
| 69 | 5.88 | Cl 72% | 1.03 | 1.26 | 1.38 | 1.22 |
| 70 | 6.12 | Cl 60% | 0.89 | 1.18 | 2.02 | 1.36 |
| 71 | 6.17 | Cl 68% | 0.30 | 0.74 | 0.97 | 0.67 |
| 72 | 6.22 | Cl 63% | 0.96 | 1.26 | 1.94 | 1.39 |
| 73 | 6.36 | Cl 71% | 0.72 | 1.21 | 0.40 | 0.78 |
| 74 | 6.62 | Cl 68% | 0.81 | 0.85 | 1.75 | 1.13 |
| 75 | 6.85 | Cl 72% | 1.10 | 1.01 | 1.10 | 1.07 |
| 76 | 6.94 | Cl 74% | 1.02 | 1.12 | 0.96 | 1.03 |
| 77 | 7.37 | Cl 72% | 1.14 | 1.04 | 1.42 | 1.20 |
| 78 | 7.49 | Cl 78% | 0.86 | 0.83 | 0.93 | 0.87 |
| 79 | 7.76 | Cl 89% | −0.23 | 0.58 | 0.07 | 0.14 |
| 80 | 8.01 | Cl 92% | 1.14 | 0.54 | 1.35 | 1.01 |
| 81 | 8.22 | Cl 93% | −0.25 | 0.20 | 0.88 | 0.28 |
| 82 | 8.66 | Cl 93% | 0.64 | 0.21 | 0.55 | 0.46 |
| 83 | 8.69 | Cl 89% | 0.33 | 0.19 | 0.06 | 0.19 |
| 84 | 9.13 | Cl 83% | −0.17 | 0.30 | 0.21 | 0.11 |
| 85 | 9.30 | Cl 74% | 0.29 | 0.11 | 1.53 | 0.64 |
| 86 | 9.36 | Cl 74% | 0.31 | 0.12 | 1.58 | 0.67 |
| 87 | 9.57 | Cl 83% | 0.13 | −0.01 | 0.18 | 0.10 |
| 88 | 10.00 | Cl 56% | −0.63 | 0.47 | −0.81 | −0.32 |
| 89 | 10.35 | Cl 55% | −1.33 | 0.04 | 0.92 | −0.12 |
| 90 | 11.03 | Cl 55% | 1.06 | −0.07 | 0.88 | 0.62 |

Over the whole mesh, with the branches numbered by frequency at each wave vector:

| Branch | Range (THz) | Mean γ | Its standard deviation | Heat capacity at 300 K (k) | Mostly |
| --- | --- | --- | --- | --- | --- |
| 1 | 0.07 to 0.73 | −8.59 | 12.46 | 0.996 | Cu 46% |
| 2 | 0.19 to 0.89 | 0.07 | 1.11 | 0.999 | Cu 47% |
| 3 | 0.26 to 1.01 | −0.30 | 1.40 | 0.999 | Cu 50% |
| 4 | 0.73 to 1.08 | 0.06 | 0.98 | 0.998 | Cu 49% |
| 5 | 0.83 to 1.14 | 0.23 | 0.70 | 0.998 | Cu 44% |
| 6 | 0.98 to 1.19 | 0.28 | 0.70 | 0.997 | Cu 45% |
| 7 | 1.06 to 1.25 | −0.05 | 0.64 | 0.997 | Cu 52% |
| 8 | 1.13 to 1.30 | 0.20 | 0.51 | 0.997 | Cu 53% |
| 9 | 1.23 to 1.34 | 0.08 | 0.46 | 0.996 | Cu 57% |
| 10 | 1.28 to 1.39 | 0.07 | 0.42 | 0.996 | Cu 62% |
| 11 | 1.35 to 1.43 | −0.15 | 0.47 | 0.996 | Cu 58% |
| 12 | 1.39 to 1.51 | 0.12 | 0.47 | 0.996 | Cu 56% |
| 13 | 1.44 to 1.58 | 0.20 | 0.44 | 0.995 | Cu 53% |
| 14 | 1.51 to 1.63 | 0.28 | 0.37 | 0.995 | Cu 56% |
| 15 | 1.56 to 1.65 | 0.45 | 0.45 | 0.994 | Cu 53% |
| 16 | 1.61 to 1.74 | 0.44 | 0.38 | 0.994 | Cu 52% |
| 17 | 1.66 to 1.78 | 0.55 | 0.32 | 0.994 | Cu 51% |
| 18 | 1.73 to 1.85 | 0.44 | 0.28 | 0.993 | Cu 52% |
| 19 | 1.79 to 1.92 | 0.43 | 0.32 | 0.993 | Cu 53% |
| 20 | 1.84 to 1.95 | 0.59 | 0.27 | 0.992 | Cu 52% |
| 21 | 1.89 to 2.00 | 0.73 | 0.31 | 0.992 | Cu 53% |
| 22 | 1.94 to 2.03 | 0.71 | 0.23 | 0.992 | Cu 52% |
| 23 | 1.99 to 2.09 | 0.61 | 0.30 | 0.991 | Cu 52% |
| 24 | 2.05 to 2.15 | 0.46 | 0.32 | 0.991 | Cu 51% |
| 25 | 2.13 to 2.22 | 0.45 | 0.31 | 0.990 | Cu 50% |
| 26 | 2.19 to 2.30 | 0.50 | 0.32 | 0.989 | Cu 46% |
| 27 | 2.25 to 2.36 | 0.45 | 0.27 | 0.989 | Cu 43% |
| 28 | 2.31 to 2.43 | 0.48 | 0.29 | 0.988 | Cl 44% |
| 29 | 2.36 to 2.51 | 0.45 | 0.27 | 0.988 | Cl 44% |
| 30 | 2.43 to 2.60 | 0.61 | 0.22 | 0.987 | Cl 50% |
| 31 | 2.50 to 2.69 | 0.75 | 0.22 | 0.986 | Cl 53% |
| 32 | 2.61 to 2.76 | 0.92 | 0.16 | 0.985 | Cl 59% |
| 33 | 2.69 to 2.85 | 0.91 | 0.22 | 0.984 | Cl 58% |
| 34 | 2.78 to 2.93 | 0.72 | 0.20 | 0.983 | Cl 60% |
| 35 | 2.88 to 3.00 | 0.83 | 0.16 | 0.982 | Cl 63% |
| 36 | 2.97 to 3.12 | 1.04 | 0.20 | 0.981 | Cl 72% |
| 37 | 3.01 to 3.21 | 1.03 | 0.16 | 0.980 | Cl 68% |
| 38 | 3.14 to 3.32 | 0.89 | 0.15 | 0.978 | Cl 66% |
| 39 | 3.25 to 3.40 | 0.83 | 0.18 | 0.977 | Cl 65% |
| 40 | 3.35 to 3.47 | 0.84 | 0.14 | 0.976 | Cl 61% |
| 41 | 3.39 to 3.54 | 0.92 | 0.13 | 0.975 | Cl 59% |
| 42 | 3.48 to 3.64 | 0.91 | 0.13 | 0.974 | Cl 57% |
| 43 | 3.53 to 3.68 | 0.84 | 0.11 | 0.973 | Cl 54% |
| 44 | 3.62 to 3.75 | 0.81 | 0.10 | 0.972 | Cl 58% |
| 45 | 3.66 to 3.85 | 0.85 | 0.11 | 0.970 | Cl 61% |
| 46 | 3.73 to 3.97 | 0.89 | 0.12 | 0.969 | Cl 64% |
| 47 | 3.88 to 4.06 | 1.09 | 0.12 | 0.967 | Cl 71% |
| 48 | 4.01 to 4.17 | 1.26 | 0.08 | 0.965 | Cl 72% |
| 49 | 4.08 to 4.32 | 1.25 | 0.09 | 0.963 | Cl 77% |
| 50 | 4.31 to 4.51 | 1.21 | 0.11 | 0.960 | Cl 74% |
| 51 | 4.37 to 4.62 | 1.31 | 0.14 | 0.958 | Cl 57% |
| 52 | 4.50 to 4.71 | 1.17 | 0.11 | 0.956 | Cl 63% |
| 53 | 4.69 to 4.83 | 1.15 | 0.15 | 0.953 | Cl 68% |
| 54 | 4.75 to 4.88 | 1.22 | 0.09 | 0.952 | Cl 70% |
| 55 | 4.82 to 4.97 | 1.34 | 0.09 | 0.950 | Cl 61% |
| 56 | 4.91 to 5.04 | 1.41 | 0.08 | 0.949 | Cl 57% |
| 57 | 4.98 to 5.13 | 1.41 | 0.11 | 0.947 | Cl 57% |
| 58 | 5.09 to 5.19 | 1.45 | 0.11 | 0.945 | Cl 50% |
| 59 | 5.20 to 5.28 | 1.23 | 0.15 | 0.943 | Cl 49% |
| 60 | 5.25 to 5.34 | 1.27 | 0.09 | 0.942 | Cl 45% |
| 61 | 5.30 to 5.40 | 1.34 | 0.16 | 0.941 | Cl 47% |
| 62 | 5.41 to 5.48 | 1.51 | 0.20 | 0.939 | Cl 45% |
| 63 | 5.42 to 5.53 | 1.48 | 0.21 | 0.938 | Cl 49% |
| 64 | 5.50 to 5.62 | 1.41 | 0.12 | 0.937 | Cl 48% |
| 65 | 5.55 to 5.70 | 1.47 | 0.19 | 0.935 | Cl 48% |
| 66 | 5.64 to 5.80 | 1.44 | 0.19 | 0.933 | Cl 51% |
| 67 | 5.73 to 5.85 | 1.37 | 0.18 | 0.931 | Cl 57% |
| 68 | 5.82 to 5.99 | 1.32 | 0.15 | 0.929 | Cl 61% |
| 69 | 5.89 to 6.11 | 1.12 | 0.20 | 0.926 | Cl 62% |
| 70 | 6.08 to 6.19 | 1.11 | 0.25 | 0.923 | Cl 64% |
| 71 | 6.16 to 6.29 | 0.99 | 0.26 | 0.922 | Cl 66% |
| 72 | 6.23 to 6.42 | 1.27 | 0.20 | 0.919 | Cl 62% |
| 73 | 6.36 to 6.63 | 0.96 | 0.20 | 0.914 | Cl 66% |
| 74 | 6.60 to 6.72 | 1.10 | 0.07 | 0.911 | Cl 69% |
| 75 | 6.83 to 6.94 | 1.13 | 0.12 | 0.905 | Cl 72% |
| 76 | 6.92 to 7.10 | 0.94 | 0.11 | 0.902 | Cl 74% |
| 77 | 7.36 to 7.41 | 1.22 | 0.04 | 0.891 | Cl 72% |
| 78 | 7.47 to 7.51 | 0.88 | 0.03 | 0.888 | Cl 78% |
| 79 | 7.75 to 7.94 | 0.18 | 0.04 | 0.879 | Cl 90% |
| 80 | 7.99 to 8.10 | 1.00 | 0.03 | 0.873 | Cl 91% |
| 81 | 8.17 to 8.25 | 0.32 | 0.04 | 0.868 | Cl 92% |
| 82 | 8.60 to 8.68 | 0.51 | 0.08 | 0.855 | Cl 94% |
| 83 | 8.69 to 8.84 | 0.14 | 0.09 | 0.852 | Cl 87% |
| 84 | 9.11 to 9.27 | 0.26 | 0.14 | 0.838 | Cl 81% |
| 85 | 9.30 to 9.41 | 0.79 | 0.43 | 0.833 | Cl 72% |
| 86 | 9.36 to 9.51 | 0.33 | 0.40 | 0.831 | Cl 75% |
| 87 | 9.58 to 9.80 | 0.11 | 0.02 | 0.822 | Cl 81% |
| 88 | 10.00 to 10.07 | −0.31 | 0.01 | 0.810 | Cl 57% |
| 89 | 10.35 to 10.44 | −0.12 | 0.00 | 0.798 | Cl 55% |
| 90 | 11.03 to 11.08 | 0.62 | 0.00 | 0.776 | Cl 55% |

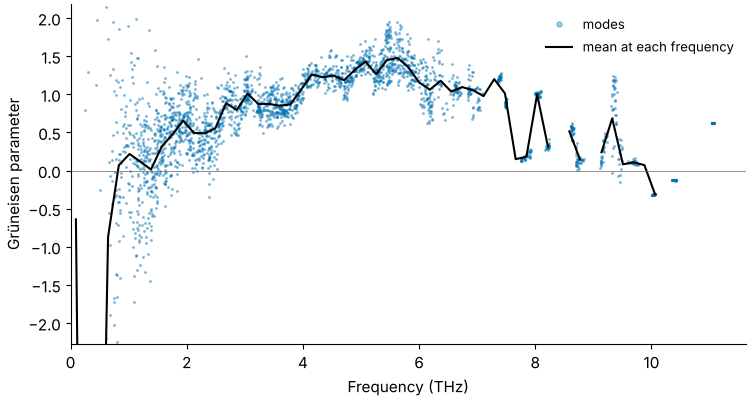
The volume Grüneisen parameters of 2,500 modes of S4 picked at random from the mesh, of which 25 lie outside the plot. A positive one softens as the crystal swells. Modes with a negative one hold 10.1% of the heat capacity at 300 K.

#### Expansion to first order

Warming at a fixed cell builds up a thermal pressure, positive in compression, whose slope with temperature is Σ c·γᵢ/V over the modes, where c is a mode's heat capacity. Letting the cell yield turns that into α = S·Σ c·γ/V. At 300 K, Cv = 2.8475 k per atom and V = 22.696 Å³ per atom, so Cv/V = 1.7322 MPa/K.

| Direction | γ, weighted by heat capacity | Thermal pressure's slope (MPa/K) | α (10⁻⁶/K) |
| --- | --- | --- | --- |
| xx | 0.440 | 0.763 | −15.01 |
| yy | 0.888 | 1.538 | 50.46 |
| zz | 0.602 | 1.043 | 16.63 |
| yz | −0.353 | −0.611 | −45.40 |
| xz | 0.366 | 0.634 | 72.75 |
| xy | −0.175 | −0.302 | −17.49 |

The first three add up to a volume coefficient of 52.1×10⁻⁶/K, and the shears are engineering strains. The tensor's principal values are −39.2, 21.3, 69.9×10⁻⁶/K. Zero-point motion alone swells the static cell by 0.71% in volume. The heat capacity at constant pressure adds T·V·α·C·α, which is 0.0802 k per atom at 300 K.

| T (K) | γ = αBV/Cv | α along a (10⁻⁶/K) | along b | along c | α volume | Volume over the static one (%) | Cp (J/(K mol of atoms)) |
| --- | --- | --- | --- | --- | --- | --- | --- |
| 30 | −0.085 | −24.85 | 17.99 | 10.30 | −1.81 | 0.694 | 5.831 |
| 40 | 0.144 | −24.41 | 23.63 | 11.66 | 4.35 | 0.695 | 8.225 |
| 50 | 0.284 | −23.17 | 28.06 | 13.19 | 10.78 | 0.703 | 10.363 |
| 75 | 0.460 | −20.07 | 35.66 | 17.00 | 24.65 | 0.748 | 14.633 |
| 100 | 0.530 | −18.09 | 40.05 | 19.89 | 34.03 | 0.822 | 17.589 |
| 125 | 0.560 | −16.94 | 42.65 | 21.86 | 40.04 | 0.916 | 19.607 |
| 150 | 0.575 | −16.26 | 44.26 | 23.19 | 43.96 | 1.021 | 21.006 |
| 200 | 0.589 | −15.54 | 46.03 | 24.75 | 48.44 | 1.253 | 22.731 |
| 250 | 0.594 | −15.21 | 46.91 | 25.58 | 50.75 | 1.502 | 23.715 |
| 300 | 0.596 | −15.03 | 47.40 | 26.06 | 52.08 | 1.759 | 24.342 |
| 350 | 0.598 | −14.92 | 47.71 | 26.36 | 52.91 | 2.022 | 24.782 |
| 400 | 0.599 | −14.85 | 47.91 | 26.56 | 53.45 | 2.288 | 25.115 |
| 450 | 0.599 | −14.80 | 48.04 | 26.70 | 53.83 | 2.556 | 25.383 |

Under 30 K the mesh is too coarse for the few modes that count. By 500 K the strain from warming has passed 1.7% in the mean or 3% in one direction, and a theory of first order gives no value.

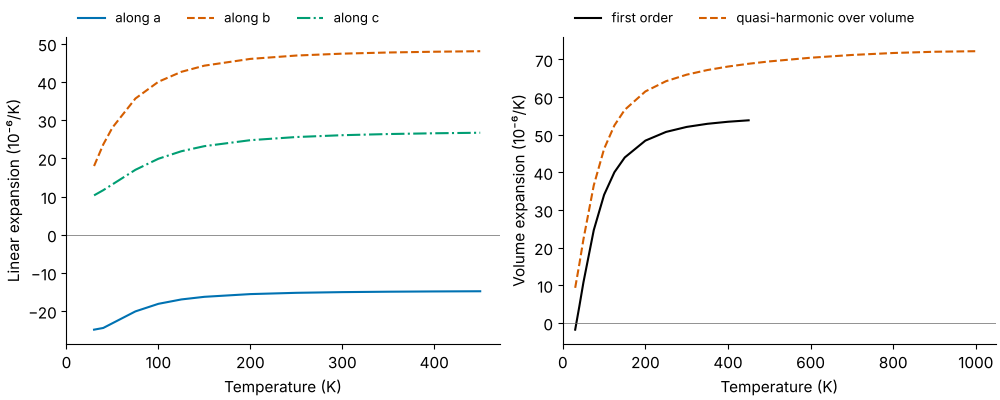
The coefficients of thermal expansion of S4, along the conventional cell's axes to first order (left) and of its volume (right). The first-order curves end before the strain from warming passes 1.7% in the mean or 3% in one direction. The quasi-harmonic curve ends where its least free energy leaves the volumes in the fit, or at 1,000 K.

#### The quasi-harmonic approximation over volume

At each of these volumes the cell's shape and the atoms were relaxed in the static potential, and the phonons were calculated again. Energies are in meV per atom, the static one being measured from the static minimum.

| Change (%) | Volume (Å³/atom) | Static energy | Static pressure (GPa) | Lowest mode (THz) | Mean (THz) | Phonons' free energy at 0 K | 300 K | 600 K | 900 K | In the fit |
| --- | --- | --- | --- | --- | --- | --- | --- | --- | --- | --- |
| −3.5 | 21.901 | 1.92 | 0.815 | 0.07 | 4.450 | 27.60 | −40.91 | −192.62 | −384.19 | no |
| −2.0 | 22.242 | 0.60 | 0.436 | 0.07 | 4.389 | 27.23 | −42.02 | −194.77 | −387.40 | no |
| −1.0 | 22.469 | 0.15 | 0.208 | 0.07 | 4.352 | 27.00 | −42.73 | −196.15 | −389.44 | no |
| 0.0 | 22.696 | 0.00 | 0.000 | 0.07 | 4.315 | 26.77 | −43.60 | −197.82 | −391.95 | yes |
| 1.0 | 22.923 | 0.14 | −0.189 | 0.06 | 4.285 | 26.58 | −43.99 | −198.56 | −393.04 | yes |
| 2.0 | 23.150 | 0.53 | −0.366 | 0.07 | 4.255 | 26.40 | −44.54 | −199.64 | −394.65 | yes |
| 3.5 | 23.490 | 1.57 | −0.613 | 0.07 | 4.209 | 26.11 | −45.42 | −201.33 | −397.17 | yes |
| 5.0 | 23.831 | 3.10 | −0.815 | 0.09 | 4.167 | 25.85 | −46.28 | −203.00 | −399.65 | yes |
| 7.0 | 24.284 | 5.75 | −1.052 | 0.09 | 4.117 | 25.54 | −47.40 | −205.19 | −402.93 | yes |
| 9.5 | 24.852 | 9.92 | −1.300 | 0.07 | 4.063 | 25.21 | −48.34 | −207.01 | −405.64 | yes |

Modes that are imaginary or under 0.1 THz are left out of the sums, and take their entropy with them. So the fit uses the longest run of volumes round the static one in which a real lowest mode keeps a third of its frequency, the share that is left out changes by under 0.05%, the cell relaxed, and the results lie on smooth curves.

The static energy is fitted by a third-order Birch–Murnaghan curve, which gives the calculated pressures within 0.01 GPa, and the phonons' free energy by a parabola, which misses it at 300 K by at most 0.146 meV per atom. Their sum F is least at the equilibrium volume. There B = V·∂²F/∂V², α = (∂s/∂V)/B with s the entropy, and Cp = Cv + T·V·B·α².

| T (K) | Volume (Å³/atom) | B (GPa) | α volume (10⁻⁶/K) | The same to first order | Cp (J/(K mol of atoms)) |
| --- | --- | --- | --- | --- | --- |
| 0 | 22.8618 | 19.7 | 0.0 | 0.0 | 0.000 |
| 50 | 22.8710 | 19.6 | 22.2 | 10.8 | 10.366 |
| 75 | 22.8877 | 19.5 | 36.5 | 24.6 | 14.621 |
| 100 | 22.9119 | 19.4 | 46.2 | 34.0 | 17.547 |
| 125 | 22.9400 | 19.3 | 52.5 | 40.0 | 19.532 |
| 150 | 22.9718 | 19.1 | 56.6 | 44.0 | 20.896 |
| 200 | 23.0397 | 18.8 | 61.5 | 48.4 | 22.556 |
| 250 | 23.1125 | 18.6 | 64.2 | 50.8 | 23.476 |
| 300 | 23.1879 | 18.3 | 66.0 | 52.1 | 24.042 |
| 350 | 23.2655 | 18.0 | 67.2 | 52.9 | 24.422 |
| 400 | 23.3442 | 17.7 | 68.1 | 53.5 | 24.696 |
| 450 | 23.4240 | 17.4 | 68.9 | 53.8 | 24.905 |
| 500 | 23.5054 | 17.2 | 69.5 | none | 25.073 |
| 600 | 23.6703 | 16.7 | 70.5 | none | 25.334 |
| 700 | 23.8391 | 16.2 | 71.2 | none | 25.535 |
| 800 | 24.0099 | 15.8 | 71.7 | none | 25.702 |
| 900 | 24.1830 | 15.3 | 72.1 | none | 25.846 |
| 1000 | 24.3581 | 15.0 | 72.2 | none | 25.973 |

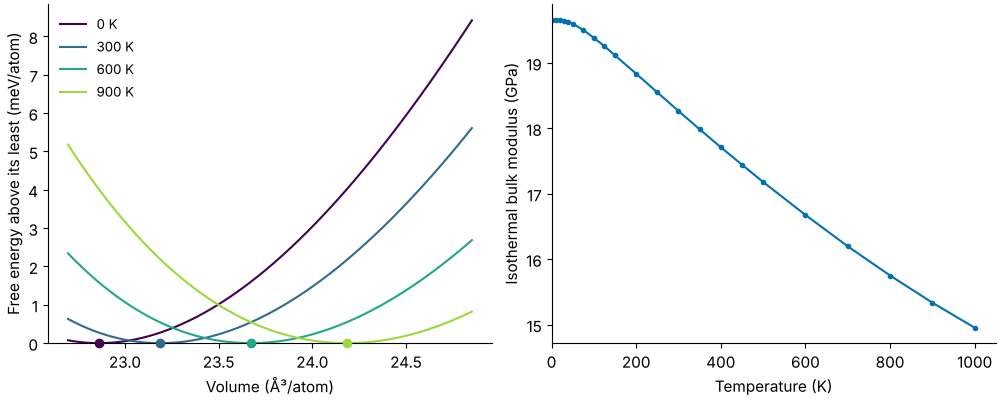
The fitted quasi-harmonic free energy of S4 against volume, each curve measured from its own lowest value, with a dot on each minimum that lies inside the range (left). The bulk modulus is the curvature at the minimum (right).

#### Error bars

The first-order calculation was repeated with a supercell of 120 atoms, a mesh of 6×6×6 and strains of ±1.0%. Its lowest mode is 0.37i THz. At 300 K the two runs give the following.

| Run | α along a (10⁻⁶/K) | along b | along c | α volume | γ = αBV/Cv | Static B (GPa) | Cp (J/(K mol of atoms)) | Entropy (J/(K mol of atoms)) |
| --- | --- | --- | --- | --- | --- | --- | --- | --- |
| Main | −15.03 | 47.40 | 26.06 | 52.08 | 0.60 | 19.83 | 24.34 | 40.29 |
| Repeated | −47.42 | 78.30 | 27.78 | 56.83 | 0.65 | 19.88 | 24.51 | 40.26 |

The fit over volume was repeated without an outer volume.

| Fit | B (GPa) | α volume (10⁻⁶/K) |
| --- | --- | --- |
| All volumes | 18.27 | 65.97 |
| Without the largest | 16.31 | 69.59 |

The potential was tested against r²SCAN+rVV10 in a cell of 30 atoms of S4, at rest and with every atom moved at random by about 0.06 Å along each axis, one way and then the opposite way. The part of the forces that changes sign is harmonic, and the part that keeps its sign is anharmonic.

| Part | DFT's rms force (eV/Å) | The potential's over DFT's, by least squares | Rms miss |
| --- | --- | --- | --- |
| Harmonic | 0.4102 | 1.03 | 12% |
| Anharmonic | 0.1291 | 1.04 | 7% |

Scaling each set of constants to match DFT gives a further row. The expansion goes as the cubic constants over the square of the harmonic ones, γ as their plain ratio, B as the harmonic ones, and the entropy as −1.5R times their logarithm.

| Value | Source | Arithmetic | Change |
| --- | --- | --- | --- |
| Volume expansion, first order (10⁻⁶/K) | supercell, mesh and strain | 56.83 − 52.08 | 4.75 |
| Volume expansion, first order (10⁻⁶/K) | the two theories | 65.97 − 52.08 | 13.89 |
| Volume expansion, first order (10⁻⁶/K) | the potential against DFT | 52.08 × (1.03²/1.04 − 1) | 1.05 |
| Volume expansion, quasi-harmonic over volume (10⁻⁶/K) | the two theories | 52.08 − 65.97 | −13.89 |
| Volume expansion, quasi-harmonic over volume (10⁻⁶/K) | the fit's range | 69.59 − 65.97 | 3.62 |
| Volume expansion, quasi-harmonic over volume (10⁻⁶/K) | the potential against DFT | 65.97 × (1.03²/1.04 − 1) | 1.33 |
| Grüneisen parameter, αBV/Cv | supercell, mesh and strain | 0.65 − 0.60 | 0.05 |
| Grüneisen parameter, αBV/Cv | the two theories | 13.89 × 0.0114, which is BV/Cv in 10⁶ K | 0.16 |
| Grüneisen parameter, αBV/Cv | the potential against DFT | 0.60 × (1.03/1.04 − 1) | −0.01 |
| Cp (J/(K mol of atoms)) | supercell, mesh and strain | 24.51 − 24.34 | 0.17 |
| Cp (J/(K mol of atoms)) | the expansion's bar | 2 × 14.72/130.43 × 0.67, which is Cp − Cv; 130.43 is the sum of the principal expansions without their signs | 0.15 |
| Vibrational entropy (J/(K mol of atoms)) | supercell, mesh and strain | 40.26 − 40.29 | −0.03 |
| Vibrational entropy (J/(K mol of atoms)) | the potential against DFT | 1.5R × ln 1.03 | 0.37 |
| Static bulk modulus (GPa) | supercell, mesh and strain | 19.88 − 19.83 | 0.05 |
| Static bulk modulus (GPa) | the potential against DFT | 19.83 × (1/1.03 − 1) | −0.58 |
| Bulk modulus, quasi-harmonic over volume (GPa) | the fit's range | 16.31 − 18.27 | −1.96 |
| Bulk modulus, quasi-harmonic over volume (GPa) | the potential against DFT | 18.27 × (1/1.03 − 1) | −0.53 |

A value's bar is the root of the sum of the squares of its changes, and at least one in the last place that is printed.

### The polymorph's values

| At 300 K | Value | Error bar | The bar covers |
| --- | --- | --- | --- |
| Volume expansion, first order (10⁻⁶/K) | 52.1 | ±14.7 | supercell, mesh and strain; the two theories; the potential against DFT |
| Volume expansion, quasi-harmonic over volume (10⁻⁶/K) | 66.0 | ±14.4 | the two theories; the fit's range; the potential against DFT |
| Grüneisen parameter, αBV/Cv | 0.60 | ±0.17 | supercell, mesh and strain; the two theories; the potential against DFT |
| Cp (J/(K mol of atoms)) | 24.34 | ±0.23 | supercell, mesh and strain; the expansion's bar |
| Vibrational entropy (J/(K mol of atoms)) | 40.29 | ±0.37 | supercell, mesh and strain; the potential against DFT |
| Static bulk modulus (GPa) | 19.8 | ±0.6 | supercell, mesh and strain; the potential against DFT |
| Bulk modulus, quasi-harmonic over volume (GPa) | 18.3 | ±2.0 | the fit's range; the potential against DFT |
| Cp (J/(g K)) | 0.513 | ±0.005 | supercell, mesh and strain; the expansion's bar |
| Debye temperature of the hot limit, from the mean square frequency (K) | 313 | not calculated | nothing |

The linear expansion of S4 at 300 K, to first order and in 10⁻⁶/K, is:

| Run | Along a | Along b | Along c | Least principal value | Middle | Greatest |
| --- | --- | --- | --- | --- | --- | --- |
| Main | −15.0 | 47.4 | 26.1 | −39.2 | 21.3 | 69.9 |
| Repeated with other settings | −47.4 | 78.3 | 27.8 | −57.3 | 24.1 | 90.1 |

As a test, six supercells were drawn from the harmonic phonons' own distribution of displacements, with zero-point motion. This is the rms force that the harmonic constants miss in them, as a share of the whole, at the first of 100, 300 and 600 K where it passes 40%. A large share need not shift an element's mean frequency much.

| T (K) | All atoms of S4 | Na | Cl | Cu | Te |
| --- | --- | --- | --- | --- | --- |
| 100 | 32% | 48% | 31% | 34% | 22% |
| 300 | 65% | 89% | 64% | 48% | 31% |

No bar covers anharmonicity beyond the quasi-harmonic level or the functional's error. The test against DFT enters only as overall ratios of the forces in a fixed cell, and strains nothing, so the potential's error can be far over these bars, most of all in the bulk modulus. For these phonons DFT's structure of S4 was relaxed afresh in the learned potential, which changed it by 2.9% in volume and up to 0.62 Å in an atom's place. The phonons are those of the result, which can differ from the search's structure too. In S4 65% of the rms force at 300 K isn't harmonic, so its values at that temperature and above are rough. For Na in S4 48% of the rms force isn't harmonic at 100 K, so that element's motion is rough from there. No separate long-range electric term is added to the phonons, so the splitting of longitudinal from transverse optical modes is missing at Γ and rough near it. Values above room temperature assume that the phase survives.

The route over volume fits a parabola to the phonons' free energy and entropy. On the same volumes, other polynomials give:

| T (K) | Fit | Volume expansion (10⁻⁶/K) | Bulk modulus (GPa) |
| --- | --- | --- | --- |
| 300 | Parabola, as above | 66.0 | 18.3 |
| 300 | Cubic | 87.4 | 13.5 |
| 300 | Quartic | 89.6 | 13.3 |
| 400 | Parabola, as above | 68.1 | 17.7 |
| 400 | Cubic | 97.2 | 13.3 |
| 400 | Quartic | 96.3 | 13.6 |

So these quasi-harmonic values hang on the fit's order, which no bar covers. The higher orders also follow the noise more, so they don't replace the parabola's.

## Inelastic neutron scattering of polymorph S4

The phonons here are calculated in the learned interatomic potential that was used for the structure search.

A neutron that creates a phonon loses that phonon's energy, so the scattering at each momentum transfer Q maps the spectrum. For one mode of angular frequency ω and eigenvector e, the strength is |Σ b·exp(−Q·U·Q/2)·(Q·e)/√m|²·(n + 1)·ħ/(2ω). Σ runs over the primitive cell's N atoms, b is the natural element's coherent scattering length in pymatgen's table, U the atom's mean square displacement, m its mass and n the mode's occupation. The dynamical matrix is taken at Q with the atoms' positions in its phases, so e already holds the phase factor through which the atoms interfere. S(Q, E) is the sum of the strengths in an energy bin, averaged over the directions of Q, and divided by N and by the bin's width. Modes under 0.1 THz are left out.

### Polymorph S4

The phonons are the learned potential's, from a supercell of 210 atoms. In each of 40 shells of Q, 0.25 1/Å thick, 100 vectors were drawn at random. The table gives S(Q, E) in thousandths of fm² per meV and atom, averaged over ranges of Q in 1/Å. Empty rows are skipped. Below the optical modes the scattering comes from few of the vectors, and is the least sure. Warming fills the low modes, but its thermal factor also weakens every one-phonon line, so the warm spectrum can lie under the cold one at high energies.

| Energy (meV) | 20 K, Q 0 to 2 | 20 K, Q 2 to 4 | 20 K, Q 4 to 6 | 20 K, Q 6 to 8 | 20 K, Q 8 to 10 | 300 K, Q 2 to 10 |
| --- | --- | --- | --- | --- | --- | --- |
| 0.0 to 1.2 | 1.2 | 87.0 | 220.5 | 233.9 | 565.0 | 903.4 |
| 1.2 to 2.4 | 11.1 | 172.1 | 369.0 | 625.7 | 998.0 | 1200.6 |
| 2.4 to 3.6 | 14.1 | 193.7 | 424.2 | 691.1 | 943.3 | 1034.7 |
| 3.6 to 4.8 | 18.0 | 213.1 | 451.2 | 801.3 | 1118.0 | 956.9 |
| 4.8 to 6.0 | 21.8 | 229.4 | 527.9 | 872.7 | 1292.6 | 879.9 |
| 6.0 to 7.1 | 17.7 | 189.6 | 438.5 | 761.0 | 1090.9 | 677.7 |
| 7.1 to 8.3 | 16.5 | 181.7 | 415.0 | 712.9 | 1050.9 | 570.9 |
| 8.3 to 9.5 | 11.0 | 134.6 | 311.0 | 546.9 | 794.0 | 395.2 |
| 9.5 to 10.7 | 10.0 | 117.3 | 269.0 | 469.9 | 675.4 | 325.0 |
| 10.7 to 11.9 | 10.1 | 99.4 | 213.9 | 392.0 | 547.4 | 245.4 |
| 11.9 to 13.1 | 10.5 | 90.6 | 227.3 | 381.2 | 512.8 | 214.1 |
| 13.1 to 14.3 | 10.8 | 83.4 | 197.6 | 357.8 | 494.5 | 191.0 |
| 14.3 to 15.5 | 11.7 | 85.8 | 207.8 | 370.0 | 515.8 | 188.7 |
| 15.5 to 16.7 | 7.3 | 50.4 | 130.2 | 220.9 | 312.0 | 108.2 |
| 16.7 to 17.9 | 6.7 | 42.7 | 111.3 | 191.6 | 267.0 | 91.0 |
| 17.9 to 19.1 | 6.6 | 40.0 | 95.7 | 169.6 | 250.4 | 74.1 |
| 19.1 to 20.2 | 9.2 | 53.0 | 134.6 | 229.8 | 324.0 | 100.2 |
| 20.2 to 21.4 | 8.3 | 50.3 | 123.7 | 209.8 | 296.6 | 93.5 |
| 21.4 to 22.6 | 9.0 | 48.9 | 129.3 | 229.8 | 323.1 | 98.6 |
| 22.6 to 23.8 | 7.5 | 42.2 | 106.9 | 182.8 | 256.9 | 76.5 |
| 23.8 to 25.0 | 6.8 | 35.4 | 90.7 | 160.7 | 221.6 | 63.3 |
| 25.0 to 26.2 | 6.4 | 34.6 | 93.0 | 162.7 | 226.5 | 63.2 |
| 26.2 to 27.4 | 3.9 | 19.1 | 55.8 | 90.8 | 134.0 | 35.5 |
| 27.4 to 28.6 | 5.1 | 20.2 | 52.8 | 97.0 | 139.2 | 37.3 |
| 28.6 to 29.8 | 2.6 | 13.3 | 36.9 | 60.5 | 89.8 | 25.2 |
| 29.8 to 31.0 | 3.4 | 13.9 | 40.4 | 71.0 | 106.8 | 26.0 |
| 31.0 to 32.2 | 2.1 | 10.3 | 27.4 | 53.2 | 69.2 | 18.4 |
| 32.2 to 33.4 | 3.2 | 18.2 | 46.5 | 80.2 | 110.2 | 26.5 |
| 33.4 to 34.5 | 2.5 | 17.1 | 42.2 | 79.4 | 108.9 | 27.2 |
| 34.5 to 35.7 | 1.1 | 7.1 | 17.9 | 33.8 | 44.7 | 11.9 |
| 35.7 to 36.9 | 2.5 | 14.7 | 43.1 | 68.5 | 101.6 | 24.9 |
| 36.9 to 38.1 | 1.5 | 8.0 | 22.6 | 39.6 | 59.5 | 13.0 |
| 38.1 to 39.3 | 4.0 | 17.4 | 52.0 | 87.5 | 120.8 | 25.8 |
| 39.3 to 40.5 | 1.8 | 8.6 | 24.0 | 40.7 | 61.3 | 12.6 |
| 40.5 to 41.7 | 2.2 | 6.5 | 23.0 | 32.6 | 43.6 | 8.8 |
| 41.7 to 42.9 | 0.5 | 1.6 | 4.8 | 8.9 | 10.8 | 2.3 |
| 42.9 to 44.1 | 1.3 | 4.3 | 15.0 | 22.5 | 31.4 | 6.5 |
| 45.3 to 46.5 | 1.7 | 5.6 | 19.7 | 33.5 | 39.8 | 9.9 |

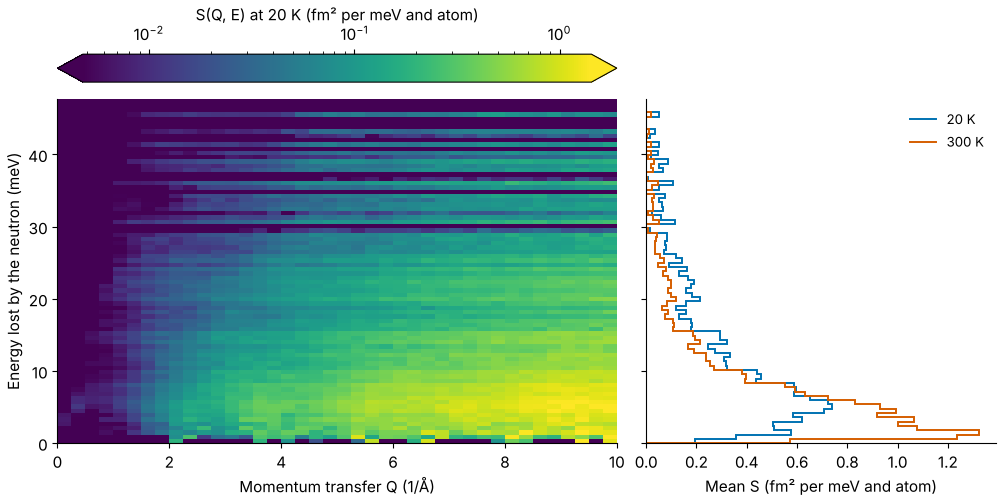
The coherent one-phonon scattering by a powder of S4 at 20 K (left, on a logarithmic scale), and its mean over Q from 2 to 10 1/Å at two temperatures (right). The speckle comes from sampling 100 vectors in each shell of Q.

These are the peaks of the mean spectrum at 20 K. A peak is a bin, 0.60 meV wide, that stands over three combined standard errors above the dip between it and any higher one. The search starts after the first bin that lies wholly above 0.1 THz, and at most the ten highest are listed.

| Energy (meV) | THz | S (fm² per meV and atom) | Standard error of S over ten batches of directions |
| --- | --- | --- | --- |
| 5.1 | 1.22 | 0.7376 | ±0.0063 |
| 12.2 | 2.95 | 0.3340 | ±0.0065 |
| 14.0 | 3.38 | 0.3203 | ±0.0045 |
| 18.2 | 4.39 | 0.1599 | ±0.0031 |
| 20.0 | 4.82 | 0.2140 | ±0.0035 |
| 22.3 | 5.40 | 0.1892 | ±0.0015 |
| 24.1 | 5.83 | 0.1622 | ±0.0025 |
| 25.3 | 6.12 | 0.1419 | ±0.0029 |
| 30.7 | 7.42 | 0.1161 | ±0.0021 |
| 36.0 | 8.71 | 0.1067 | ±0.0023 |

### Limits

As a test, six supercells were drawn from the harmonic phonons' own distribution of displacements, with zero-point motion. This is the rms force that the harmonic constants miss in them, as a share of the whole, at the first of 100, 300 and 600 K where it passes 40%. A large share need not shift an element's mean frequency much.

| T (K) | All atoms of S4 | Na | Cl | Cu | Te |
| --- | --- | --- | --- | --- | --- |
| 100 | 32% | 48% | 31% | 34% | 22% |
| 300 | 65% | 89% | 64% | 48% | 31% |

The bars cover the sampling alone. Incoherent scattering, absorption, scattering by several phonons and the modes' widths are left out, as is which Q and E an instrument can reach. For these phonons DFT's structure of S4 was relaxed afresh in the learned potential, which changed it by 2.9% in volume and up to 0.62 Å in an atom's place. The phonons are those of the result, which can differ from the search's structure too. In S4 65% of the rms force at 300 K isn't harmonic, so its values at that temperature and above are rough. For Na in S4 48% of the rms force isn't harmonic at 100 K, so that element's motion is rough from there. No separate long-range electric term is added to the phonons, so the splitting of longitudinal from transverse optical modes is missing at Γ and rough near it.

## Powder patterns and thermal motion of polymorph S4

DFT here is VASP in r²SCAN+rVV10.

The phonons here are calculated in the learned interatomic potential that was used for the structure search.

A powder pattern is how a laboratory would recognise the phase. The lines' places follow from the cell by Bragg's law, λ = 2d sin θ, and their strengths from the structure factor F = Σ f·exp(−2π² g·U·g)·exp(2πi g·r), summed over the atoms. Here g is the reciprocal vector of length 1/d, r an atom's place, U its tensor of mean square displacements, and f its scattering strength. For X-rays f starts at the atomic number and falls with sin θ/λ, and for neutrons it's a fixed length, which doesn't grow with the atomic number. Both come from standard tables for neutral, natural atoms. The wavelength is set to λ = 1.5406 Å (copper Kα₁) throughout.

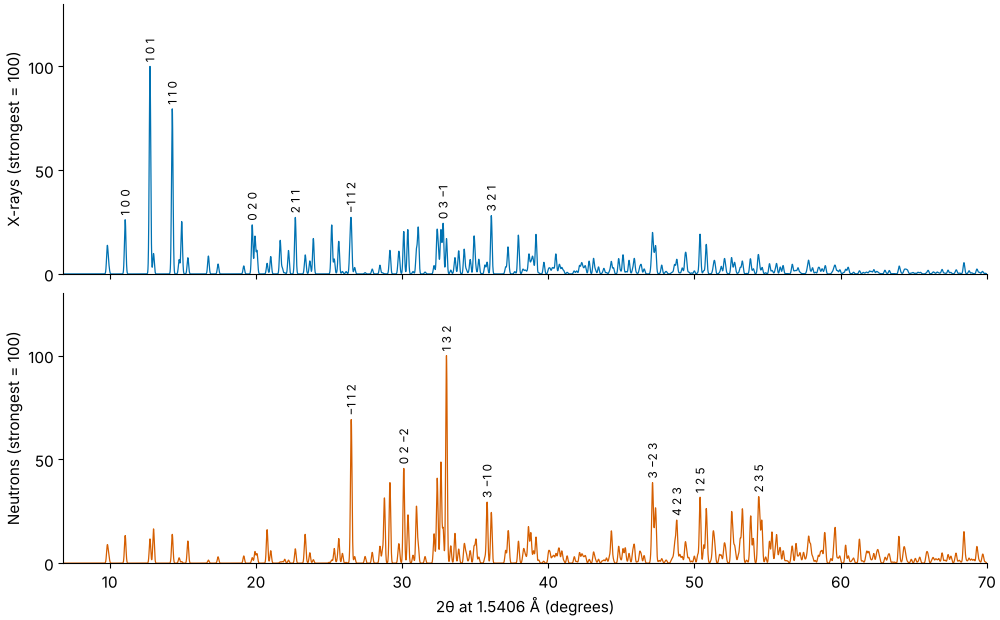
The calculated powder pattern of S4, for X-rays (top) and neutrons (bottom). Lines are given a full width of 0.12°, and some strong peaks are labelled, in the conventional cell of S4, by the reflection that adds the most at their top.

### Polymorph S4

DFT's static cell, in P1, has a = 8.377, b = 8.992 and c = 9.274 Å, with α = 80.0°, β = 74.8° and γ = 83.0°. The thermal strain comes from the learned potential's phonons in twelve strained cells. To first order it is the elastic compliance times Σ E·γ/V, where E is a mode's energy with its zero-point part, γ its Grüneisen tensor and V the volume. At 300 K that gives −0.43%, 1.49% and 0.85% along a, b and c. The cell then has a = 8.343, b = 9.126 and c = 9.355 Å, with α = 80.7°, β = 73.8° and γ = 83.5°, which is 1.7% larger in volume. The fractional coordinates are left as DFT's.

#### Thermal motion

An atom of mass m has U = Σ E·e·e*/(m·ω²), averaged over the mesh's wave vectors and summed over the branches, where E is a mode's energy with its zero-point part and e the atom's part of its eigenvector. These come from the learned potential's harmonic phonons, on a mesh of 8×8×8. A finite mesh misses a little of the longest waves' motion. At 300 K the distinct sites have the following, in Å², with B = 8π²U for the mean.

| Element and Wyckoff letter | x | y | z | Least U | Middle | Greatest | Mean U | B |
| --- | --- | --- | --- | --- | --- | --- | --- | --- |
| Na a | 0.9990 | 0.0214 | 0.3141 | 0.0240 | 0.0315 | 0.1660 | 0.0738 | 5.83 |
| Na a | 0.7729 | 0.4834 | 0.4608 | 0.0259 | 0.0316 | 0.0768 | 0.0448 | 3.54 |
| Na a | 0.3974 | 0.0975 | 0.8962 | 0.0261 | 0.0359 | 0.3174 | 0.1265 | 9.99 |
| Na a | 0.9950 | 0.7807 | 0.8909 | 0.0231 | 0.0370 | 0.0439 | 0.0347 | 2.74 |
| Cl a | 0.0449 | 0.0305 | 0.0053 | 0.0198 | 0.0254 | 0.0526 | 0.0326 | 2.57 |
| Cl a | 0.2078 | 0.3830 | 0.9061 | 0.0237 | 0.0387 | 0.0493 | 0.0372 | 2.94 |
| Cl a | 0.0740 | 0.3292 | 0.3982 | 0.0205 | 0.0242 | 0.0393 | 0.0280 | 2.21 |
| Cl a | 0.9050 | 0.5815 | 0.7217 | 0.0189 | 0.0352 | 0.0620 | 0.0387 | 3.05 |
| Cl a | 0.3643 | 0.1275 | 0.6088 | 0.0254 | 0.0285 | 0.0317 | 0.0285 | 2.25 |
| Cl a | 0.3584 | 0.0747 | 0.2014 | 0.0224 | 0.0265 | 0.0503 | 0.0331 | 2.61 |
| Cl a | 0.0083 | 0.9587 | 0.6124 | 0.0210 | 0.0259 | 0.0263 | 0.0244 | 1.93 |
| Cl a | 0.7322 | 0.2256 | 0.3208 | 0.0233 | 0.0268 | 0.0407 | 0.0303 | 2.39 |
| Cl a | 0.4174 | 0.5124 | 0.4850 | 0.0205 | 0.0292 | 0.0446 | 0.0314 | 2.48 |
| Cl a | 0.7052 | 0.7972 | 0.4662 | 0.0214 | 0.0303 | 0.0524 | 0.0347 | 2.74 |
| Cl a | 0.6585 | 0.8823 | 0.9072 | 0.0194 | 0.0259 | 0.0398 | 0.0284 | 2.24 |
| Cl a | 0.1671 | 0.7306 | 0.2834 | 0.0249 | 0.0321 | 0.0453 | 0.0341 | 2.69 |
| Cl a | 0.8656 | 0.5958 | 0.1483 | 0.0208 | 0.0234 | 0.0298 | 0.0247 | 1.95 |
| Cl a | 0.6394 | 0.3119 | 0.7490 | 0.0241 | 0.0281 | 0.0477 | 0.0333 | 2.63 |
| Cl a | 0.5017 | 0.4894 | 0.0821 | 0.0186 | 0.0229 | 0.0307 | 0.0240 | 1.90 |
| Cl a | 0.3470 | 0.7442 | 0.7979 | 0.0212 | 0.0312 | 0.0451 | 0.0325 | 2.56 |
| Cu a | 0.0757 | 0.1966 | 0.6313 | 0.0215 | 0.0270 | 0.0404 | 0.0296 | 2.34 |
| Cu a | 0.3122 | 0.4253 | 0.2946 | 0.0222 | 0.0477 | 0.0724 | 0.0475 | 3.75 |
| Cu a | 0.4778 | 0.1604 | 0.3508 | 0.0323 | 0.0448 | 0.0713 | 0.0495 | 3.91 |
| Cu a | 0.2880 | 0.8914 | 0.5835 | 0.0216 | 0.0281 | 0.0465 | 0.0320 | 2.53 |
| Cu a | 0.6623 | 0.7461 | 0.7187 | 0.0228 | 0.0548 | 0.2042 | 0.0940 | 7.42 |
| Cu a | 0.6113 | 0.7130 | 0.1221 | 0.0232 | 0.0291 | 0.0430 | 0.0318 | 2.51 |
| Cu a | 0.4668 | 0.5095 | 0.8080 | 0.0305 | 0.0486 | 0.0727 | 0.0506 | 4.00 |
| Cu a | 0.7732 | 0.3807 | 0.0945 | 0.0217 | 0.0293 | 0.0402 | 0.0304 | 2.40 |
| Te a | 0.4197 | 0.7845 | 0.3525 | 0.0150 | 0.0185 | 0.0320 | 0.0218 | 1.72 |
| Te a | 0.9446 | 0.3032 | 0.8606 | 0.0154 | 0.0201 | 0.0265 | 0.0207 | 1.63 |

| T (K) | Mean U of Na | Mean U of Cl | Mean U of Cu | Mean U of Te |
| --- | --- | --- | --- | --- |
| 0 | 0.0080 | 0.0042 | 0.0043 | 0.0019 |
| 100 | 0.0248 | 0.0112 | 0.0158 | 0.0073 |
| 200 | 0.0471 | 0.0210 | 0.0306 | 0.0143 |
| 300 | 0.0700 | 0.0310 | 0.0457 | 0.0213 |
| 400 | 0.0929 | 0.0411 | 0.0608 | 0.0283 |
| 600 | 0.1390 | 0.0614 | 0.0910 | 0.0424 |
| 900 | 0.2083 | 0.0920 | 0.1365 | 0.0635 |

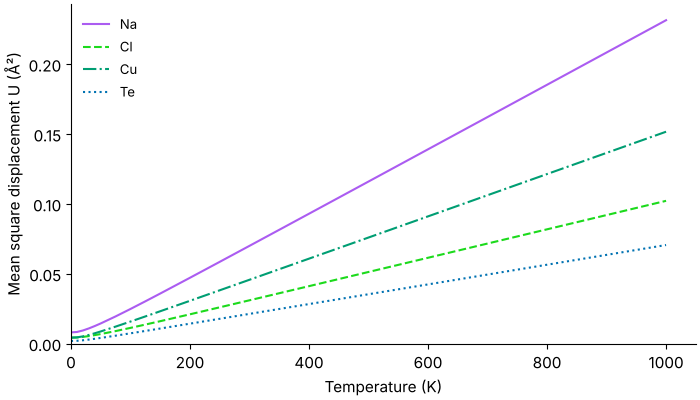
The harmonic mean square displacement along one direction in S4, averaged over directions and over each element's atoms. What remains at 0 K is zero-point motion.

#### The strongest X-ray line, worked through

For 1 0 1, d = 6.9322 Å, so 2θ = 12.76° and sin θ/λ = 0.0721 per Å. Each element's sum is over its atoms in the calculated cell of 30, and holds their phases and thermal factors.

| Element | f (electrons) | Sum, real part | Imaginary part |
| --- | --- | --- | --- |
| Na | 10.22 | 0.198 | 2.169 |
| Cl | 16.02 | −0.296 | 0.754 |
| Cu | 27.93 | −0.175 | −3.224 |
| Te | 49.84 | 0.474 | −1.913 |

Adding f times each sum gives |F| = 152.0 electrons. The line's strength is |F|² times the number of equivalent reflections, 2, times the Lorentz and polarisation factor (1 + cos²2θ)/(sin²θ·cos θ) = 159.0. Neutrons have the same form without the factor 1 + cos²2θ.

#### Lines

From 2θ = 3.1° to 70°, 400 distinct reflections reach 1% of the strongest for X-rays or for neutrons. These are the 150 strongest. Reflections that overlap are listed apart.

| h k l | d (Å) | 2θ (°) | Equivalents | X-ray F (electrons) | X-ray strength (strongest = 100) | Neutron F (fm) | Neutron strength (strongest = 100) |
| --- | --- | --- | --- | --- | --- | --- | --- |
| 0 1 0 | 8.9823 | 9.84 | 2 | 42.1 | 13.0 | 13.5 | 11.9 |
| 1 0 0 | 7.9905 | 11.06 | 2 | 67.3 | 26.1 | 19.3 | 19.3 |
| 1 0 1 | 6.9322 | 12.76 | 2 | 152.0 | 100.0 | 20.9 | 16.9 |
| 0 1 1 | 6.8035 | 13.00 | 2 | 48.6 | 9.8 | 25.3 | 24.0 |
| 1 1 0 | 6.1958 | 14.28 | 2 | 152.0 | 79.6 | 25.5 | 20.1 |
| 1 1 1 | 6.0000 | 14.75 | 2 | 46.1 | 6.9 | 11.3 | 3.7 |
| 0 1 −1 | 5.9294 | 14.93 | 2 | 89.6 | 25.2 | 6.2 | 1.1 |
| 1 −1 0 | 5.7675 | 15.35 | 2 | 51.3 | 7.8 | 24.0 | 15.5 |
| 1 0 −1 | 5.2872 | 16.75 | 2 | 58.9 | 8.6 | 9.7 | 2.1 |
| 0 2 0 | 4.4911 | 19.75 | 2 | 110.1 | 21.5 | 13.3 | 2.9 |
| 0 0 2 | 4.4492 | 19.94 | 2 | 101.6 | 17.9 | 22.3 | 8.0 |
| 1 0 2 | 4.4187 | 20.08 | 2 | 79.7 | 10.9 | 20.2 | 6.5 |
| 1 1 2 | 4.2732 | 20.77 | 2 | 56.6 | 5.1 | 39.6 | 23.4 |
| 0 1 2 | 4.2230 | 21.02 | 2 | 73.2 | 8.4 | 24.5 | 8.7 |
| 1 2 1 | 4.0984 | 21.67 | 2 | 105.1 | 16.2 | 8.3 | 0.9 |
| 2 0 0 | 3.9953 | 22.23 | 2 | 90.3 | 11.3 | 12.7 | 2.1 |
| 2 1 1 | 3.9140 | 22.70 | 2 | 143.2 | 27.2 | 28.3 | 10.0 |
| 0 2 −1 | 3.8057 | 23.36 | 2 | 51.2 | 3.3 | 32.6 | 12.7 |
| 1 −2 0 | 3.8000 | 23.39 | 2 | 71.3 | 6.3 | 27.0 | 8.6 |
| 2 1 0 | 3.7521 | 23.69 | 2 | 71.9 | 6.3 | 25.1 | 7.3 |
| 1 −1 2 | 3.7150 | 23.93 | 2 | 119.9 | 17.1 | 14.6 | 2.4 |
| 2 −1 1 | 3.5324 | 25.19 | 2 | 148.6 | 23.6 | 14.6 | 2.2 |
| 1 −2 1 | 3.5085 | 25.37 | 2 | 73.8 | 5.7 | 30.3 | 9.3 |
| 1 2 2 | 3.4689 | 25.66 | 2 | 86.0 | 7.6 | 28.7 | 8.2 |
| 2 0 2 | 3.4661 | 25.68 | 2 | 90.5 | 8.4 | 30.4 | 9.2 |
| 2 1 2 | 3.4344 | 25.92 | 2 | 34.4 | 1.2 | 26.5 | 6.8 |
| 1 2 −1 | 3.3676 | 26.45 | 2 | 115.1 | 12.8 | 11.5 | 1.2 |
| −1 1 2 | 3.3576 | 26.53 | 2 | 153.7 | 22.6 | 103.7 | 100.0 |
| 1 1 −2 | 3.1884 | 27.96 | 2 | 52.6 | 2.4 | 29.9 | 7.5 |
| 2 1 −1 | 3.1305 | 28.49 | 2 | 71.5 | 4.2 | 38.1 | 11.8 |
| −2 1 1 | 3.1124 | 28.66 | 2 | 26.2 | 0.6 | 32.0 | 8.2 |
| 2 2 0 | 3.0979 | 28.80 | 2 | 9.7 | 0.1 | 75.5 | 45.4 |
| 1 0 3 | 3.0588 | 29.17 | 2 | 115.0 | 10.3 | 84.3 | 55.2 |
| 2 2 2 | 3.0000 | 29.76 | 2 | 96.9 | 7.0 | 34.7 | 9.0 |
| 0 3 0 | 2.9941 | 29.82 | 2 | 89.4 | 6.0 | 30.9 | 7.1 |
| 0 2 −2 | 2.9647 | 30.12 | 2 | 165.1 | 19.9 | 93.0 | 63.2 |
| 0 1 3 | 2.9387 | 30.39 | 2 | 169.5 | 20.6 | 55.9 | 22.4 |
| 1 3 1 | 2.9351 | 30.43 | 2 | 37.6 | 1.0 | 43.6 | 13.6 |
| 2 −2 0 | 2.8837 | 30.99 | 2 | 127.3 | 11.1 | 75.2 | 39.1 |
| 1 3 0 | 2.8725 | 31.11 | 2 | 176.0 | 21.1 | 39.8 | 10.9 |
| 2 1 3 | 2.7784 | 32.19 | 2 | 79.8 | 4.0 | 56.4 | 20.5 |
| 3 0 1 | 2.7614 | 32.40 | 2 | 172.2 | 18.5 | 84.7 | 45.7 |
| 2 0 3 | 2.7585 | 32.43 | 2 | 52.7 | 1.7 | 48.6 | 15.0 |
| 1 2 3 | 2.7532 | 32.50 | 2 | 117.0 | 8.5 | 25.5 | 4.1 |
| 1 −3 0 | 2.7397 | 32.66 | 2 | 185.2 | 21.0 | 105.8 | 70.3 |
| 0 3 −1 | 2.7273 | 32.81 | 2 | 198.0 | 23.8 | 60.8 | 23.0 |
| 1 3 2 | 2.7093 | 33.04 | 2 | 131.8 | 10.4 | 123.9 | 94.4 |
| 0 1 −3 | 2.7085 | 33.05 | 2 | 106.0 | 6.7 | 91.5 | 51.5 |
| 2 2 −1 | 2.6858 | 33.33 | 2 | 56.4 | 1.9 | 44.7 | 12.1 |
| 3 0 0 | 2.6635 | 33.62 | 2 | 110.9 | 7.1 | 58.0 | 20.0 |
| −1 3 1 | 2.6437 | 33.88 | 2 | 80.4 | 3.7 | 37.2 | 8.1 |
| 2 0 −2 | 2.6436 | 33.88 | 2 | 105.0 | 6.2 | 10.1 | 0.6 |
| 3 1 2 | 2.6160 | 34.25 | 2 | 144.1 | 11.5 | 42.8 | 10.5 |
| 3 1 0 | 2.6052 | 34.40 | 2 | 60.7 | 2.0 | 33.4 | 6.4 |
| 2 3 1 | 2.5857 | 34.66 | 2 | 113.2 | 6.9 | 39.1 | 8.6 |
| 1 0 −3 | 2.5669 | 34.93 | 2 | 176.5 | 16.5 | 42.1 | 9.8 |
| 3 −1 1 | 2.5567 | 35.07 | 2 | 37.6 | 0.7 | 50.5 | 14.1 |
| 2 −2 2 | 2.5439 | 35.25 | 2 | 116.8 | 7.1 | 28.0 | 4.3 |
| 3 −1 0 | 2.5049 | 35.82 | 2 | 105.8 | 5.6 | 89.7 | 42.6 |
| 3 2 1 | 2.4857 | 36.11 | 2 | 235.0 | 27.2 | 80.2 | 33.5 |
| 3 2 2 | 2.4222 | 37.09 | 2 | 84.4 | 3.3 | 42.1 | 8.8 |
| 3 −1 2 | 2.4123 | 37.24 | 2 | 162.0 | 12.1 | 57.0 | 16.0 |
| 1 1 −3 | 2.4083 | 37.31 | 2 | 65.4 | 2.0 | 48.6 | 11.6 |
| −1 3 2 | 2.3689 | 37.95 | 2 | 188.4 | 15.7 | 45.5 | 9.9 |
| 3 2 0 | 2.3669 | 37.98 | 2 | 90.8 | 3.6 | 36.3 | 6.3 |
| 1 3 3 | 2.3464 | 38.33 | 2 | 47.7 | 1.0 | 42.8 | 8.6 |
| 1 1 4 | 2.3280 | 38.64 | 2 | 28.9 | 0.4 | 69.5 | 22.2 |
| −1 2 3 | 2.3259 | 38.68 | 2 | 145.9 | 9.0 | 26.1 | 3.1 |
| 3 1 −1 | 2.3198 | 38.79 | 2 | 77.5 | 2.5 | 51.5 | 12.2 |
| 2 −3 0 | 2.3172 | 38.83 | 2 | 83.2 | 2.9 | 49.0 | 11.0 |
| −2 2 2 | 2.3124 | 38.92 | 2 | 119.3 | 5.9 | 11.8 | 0.6 |
| 1 0 4 | 2.3075 | 39.00 | 2 | 91.6 | 3.5 | 42.0 | 8.0 |
| 1 −3 2 | 2.2984 | 39.16 | 2 | 215.0 | 19.0 | 63.6 | 18.2 |
| 1 4 1 | 2.2506 | 40.03 | 2 | 70.0 | 1.9 | 38.5 | 6.4 |
| 0 0 4 | 2.2246 | 40.52 | 2 | 153.6 | 9.0 | 36.0 | 5.5 |
| −2 3 1 | 2.2164 | 40.68 | 2 | 37.2 | 0.5 | 37.1 | 5.8 |
| 3 2 3 | 2.2124 | 40.75 | 2 | 96.2 | 3.5 | 43.1 | 7.8 |
| 1 2 4 | 2.2032 | 40.93 | 2 | 86.2 | 2.8 | 43.8 | 8.0 |
| 1 2 −3 | 2.1425 | 42.14 | 2 | 106.0 | 3.9 | 42.9 | 7.3 |
| −2 1 3 | 2.0973 | 43.10 | 2 | 144.4 | 6.9 | 41.0 | 6.4 |
| 1 4 −1 | 2.0424 | 44.32 | 2 | 137.0 | 5.9 | 62.4 | 14.1 |
| 2 1 −3 | 2.0419 | 44.33 | 2 | 6.8 | 0.0 | 47.1 | 8.0 |
| 2 4 0 | 2.0207 | 44.82 | 2 | 154.8 | 7.3 | 57.3 | 11.6 |
| −3 1 2 | 2.0083 | 45.11 | 2 | 154.0 | 7.1 | 45.6 | 7.3 |
| 3 1 −2 | 2.0017 | 45.27 | 2 | 13.6 | 0.1 | 52.7 | 9.7 |
| 1 3 4 | 1.9909 | 45.53 | 2 | 148.8 | 6.5 | 44.2 | 6.7 |
| 1 4 3 | 1.9759 | 45.89 | 2 | 155.0 | 6.9 | 57.0 | 11.1 |
| 3 −2 3 | 1.9266 | 47.14 | 2 | 256.9 | 17.9 | 127.2 | 52.6 |
| 3 −3 0 | 1.9225 | 47.24 | 2 | 154.9 | 6.5 | 59.1 | 11.3 |
| 1 1 −4 | 1.9184 | 47.35 | 2 | 215.0 | 12.4 | 104.1 | 34.9 |
| 2 4 −1 | 1.8693 | 48.67 | 2 | 82.4 | 1.7 | 62.9 | 12.2 |
| 1 1 5 | 1.8657 | 48.77 | 2 | 54.1 | 0.7 | 45.6 | 6.4 |
| 4 2 3 | 1.8651 | 48.79 | 2 | 132.2 | 4.4 | 76.3 | 17.9 |
| 2 −2 4 | 1.8575 | 49.00 | 2 | 43.9 | 0.5 | 43.4 | 5.7 |
| 1 0 5 | 1.8443 | 49.37 | 2 | 173.4 | 7.4 | 63.2 | 12.0 |
| 2 1 5 | 1.8416 | 49.45 | 2 | 158.1 | 6.1 | 44.8 | 6.0 |
| 4 −1 3 | 1.8103 | 50.37 | 2 | 167.2 | 6.5 | 55.4 | 8.9 |
| 1 2 5 | 1.8097 | 50.38 | 2 | 184.8 | 8.0 | 92.5 | 24.9 |
| 0 5 1 | 1.8095 | 50.39 | 2 | 109.4 | 2.8 | 46.7 | 6.3 |
| 4 3 2 | 1.8013 | 50.64 | 2 | 80.7 | 1.5 | 66.1 | 12.6 |
| −4 1 1 | 1.7956 | 50.81 | 2 | 217.9 | 10.9 | 100.4 | 28.9 |
| 0 1 5 | 1.7931 | 50.88 | 2 | 16.0 | 0.1 | 46.1 | 6.1 |
| 1 5 0 | 1.7804 | 51.27 | 2 | 34.9 | 0.3 | 63.7 | 11.5 |
| 4 −2 0 | 1.7783 | 51.34 | 2 | 125.7 | 3.5 | 57.9 | 9.5 |
| −1 3 4 | 1.7563 | 52.03 | 2 | 112.0 | 2.7 | 51.8 | 7.4 |
| 1 −1 5 | 1.7528 | 52.14 | 2 | 61.7 | 0.8 | 47.2 | 6.1 |
| −2 4 2 | 1.7405 | 52.54 | 2 | 185.3 | 7.3 | 107.7 | 31.5 |
| 4 3 3 | 1.7377 | 52.63 | 2 | 43.1 | 0.4 | 64.8 | 11.3 |
| 2 4 4 | 1.7345 | 52.73 | 2 | 139.9 | 4.1 | 54.9 | 8.1 |
| 2 −1 5 | 1.7224 | 53.13 | 2 | 119.5 | 3.0 | 77.1 | 15.8 |
| 3 1 −3 | 1.7186 | 53.26 | 2 | 95.8 | 1.9 | 66.1 | 11.6 |
| 2 5 2 | 1.7179 | 53.28 | 2 | 103.2 | 2.2 | 54.6 | 7.9 |
| 4 2 4 | 1.7172 | 53.31 | 2 | 78.3 | 1.3 | 76.1 | 15.4 |
| 0 1 −5 | 1.7020 | 53.82 | 2 | 146.8 | 4.3 | 58.1 | 8.8 |
| 0 4 4 | 1.7009 | 53.86 | 2 | 69.7 | 1.0 | 96.8 | 24.4 |
| 3 −3 3 | 1.6960 | 54.03 | 2 | 75.3 | 1.1 | 76.8 | 15.3 |
| 2 3 −3 | 1.6867 | 54.35 | 2 | 111.8 | 2.5 | 54.8 | 7.7 |
| 2 3 5 | 1.6860 | 54.37 | 2 | 163.0 | 5.2 | 87.7 | 19.7 |
| −4 2 1 | 1.6856 | 54.38 | 2 | 77.0 | 1.2 | 62.1 | 9.9 |
| 1 5 −1 | 1.6838 | 54.45 | 2 | 42.2 | 0.3 | 48.3 | 6.0 |
| 2 4 −2 | 1.6838 | 54.45 | 2 | 54.7 | 0.6 | 63.3 | 10.2 |
| 0 4 −3 | 1.6831 | 54.47 | 2 | 97.6 | 1.9 | 65.5 | 11.0 |
| 1 −4 3 | 1.6801 | 54.58 | 2 | 23.1 | 0.1 | 71.3 | 13.0 |
| −2 2 4 | 1.6788 | 54.62 | 2 | 114.9 | 2.6 | 83.0 | 17.6 |
| 4 0 −2 | 1.6644 | 55.14 | 2 | 159.4 | 4.8 | 76.0 | 14.5 |
| 5 1 2 | 1.6603 | 55.29 | 2 | 63.9 | 0.8 | 57.9 | 8.4 |
| −3 2 3 | 1.6596 | 55.31 | 2 | 62.9 | 0.7 | 71.5 | 12.8 |
| 5 1 1 | 1.6536 | 55.53 | 2 | 85.3 | 1.4 | 52.9 | 6.9 |
| −1 5 2 | 1.6511 | 55.62 | 2 | 146.6 | 4.0 | 67.9 | 11.4 |
| 2 5 3 | 1.6442 | 55.88 | 2 | 130.8 | 3.2 | 59.2 | 8.6 |
| 0 5 3 | 1.6391 | 56.06 | 2 | 147.6 | 4.0 | 50.3 | 6.2 |
| 1 4 −3 | 1.6157 | 56.95 | 2 | 78.6 | 1.1 | 70.2 | 11.8 |
| 5 2 1 | 1.6024 | 57.46 | 2 | 26.4 | 0.1 | 55.4 | 7.2 |
| 3 5 1 | 1.5935 | 57.81 | 2 | 102.9 | 1.8 | 70.5 | 11.6 |
| 2 −2 5 | 1.5904 | 57.94 | 2 | 74.0 | 0.9 | 70.7 | 11.6 |
| 4 1 5 | 1.5734 | 58.63 | 2 | 39.4 | 0.3 | 54.7 | 6.8 |
| 1 −5 2 | 1.5708 | 58.73 | 2 | 122.4 | 2.5 | 58.7 | 7.8 |
| 2 −5 1 | 1.5668 | 58.90 | 2 | 51.1 | 0.4 | 76.6 | 13.3 |
| 4 2 −2 | 1.5652 | 58.96 | 2 | 147.7 | 3.6 | 66.1 | 9.9 |
| 4 0 5 | 1.5492 | 59.64 | 2 | 95.7 | 1.5 | 81.7 | 14.8 |
| 4 4 0 | 1.5489 | 59.64 | 2 | 98.8 | 1.6 | 51.2 | 5.8 |
| 5 −1 3 | 1.5327 | 60.34 | 2 | 97.6 | 1.5 | 74.2 | 12.0 |
| −3 1 4 | 1.5118 | 61.27 | 2 | 54.2 | 0.4 | 62.7 | 8.4 |
| 3 4 −2 | 1.5111 | 61.30 | 2 | 85.7 | 1.1 | 56.9 | 6.9 |
| 2 4 −3 | 1.4999 | 61.80 | 2 | 53.8 | 0.4 | 53.2 | 6.0 |
| 5 3 0 | 1.4540 | 63.98 | 2 | 57.9 | 0.5 | 68.2 | 9.3 |
| 4 4 −1 | 1.4540 | 63.98 | 2 | 98.2 | 1.3 | 64.6 | 8.3 |
| 2 −5 3 | 1.3967 | 66.94 | 2 | 130.5 | 2.1 | 61.2 | 7.0 |
| 2 −6 0 | 1.3698 | 68.43 | 2 | 153.5 | 2.8 | 84.0 | 12.9 |
| 2 6 4 | 1.3547 | 69.31 | 2 | 112.6 | 1.5 | 68.1 | 8.3 |

### Limits

As a test, six supercells were drawn from the harmonic phonons' own distribution of displacements, with zero-point motion. This is the rms force that the harmonic constants miss in them, as a share of the whole, at the first of 100, 300 and 600 K where it passes 40%. A large share need not shift an element's mean frequency much.

| T (K) | All atoms of S4 | Na | Cl | Cu | Te |
| --- | --- | --- | --- | --- | --- |
| 100 | 32% | 48% | 31% | 34% | 22% |
| 300 | 65% | 89% | 64% | 48% | 31% |

Texture, absorption, anomalous scattering and diffuse scattering are left out. The peaks' angles have no error bar, since the learned potential's relaxed structure is too far from DFT's for their lines to be compared. For these phonons DFT's structure of S4 was relaxed afresh in the learned potential, which changed it by 2.9% in volume and up to 0.62 Å in an atom's place. Only the thermal motion and expansion come from the result, which can differ from the search's structure too. In S4 65% of the rms force at 300 K isn't harmonic, so its values at that temperature and above are rough. For Na in S4 48% of the rms force isn't harmonic at 100 K, so that element's motion is rough from there. No separate long-range electric term is added to the phonons, so the splitting of longitudinal from transverse optical modes is missing at Γ and rough near it.



Further known sources of error: the form of the fit or interpolation.

## Local structure and the atoms' vibrations of polymorph S4

The phonons here are calculated in the learned interatomic potential that was used for the structure search.

Total scattering and X-ray absorption fine structure see distances between atoms, blurred by vibration. Neighbours tend to move together, so the blur is less than their separate motions would give. For two atoms joined by the unit vector d, the mean square relative displacement is σ² = d·U₁·d + d·U₂·d − 2⟨(d·u₁)(d·u₂)⟩, where U is an atom's own mean square displacement and the last term is summed over all the phonons with their phases.

### Polymorph S4

The phonons are the learned potential's, from a supercell of 210 atoms and a mesh of 8×8×8 wave vectors. Distances are those of its static structure, with no thermal expansion.

#### Near contacts

Each row is a set of contacts that symmetry makes equal, in the first shell of its two elements. Two elements are listed if their shortest distance is within 1.25 times the larger of their nearest-neighbour distances. A shell ends at the widest gap in their distances that begins within 1.35 times the shortest. σ² is in Å². The last column is the share of the two atoms' separate motion at 300 K that their moving together removes.

| Pair | Length (Å) | In the primitive cell | σ² at 20 K | σ² at 100 K | σ² at 200 K | σ² at 300 K | σ² at 450 K | σ² at 600 K | Correlation |
| --- | --- | --- | --- | --- | --- | --- | --- | --- | --- |
| Na–Cl | 2.700 | 1 | 0.0062 | 0.0075 | 0.0114 | 0.0159 | 0.0231 | 0.0304 | 70% |
| Na–Cl | 2.710 | 1 | 0.0063 | 0.0076 | 0.0115 | 0.0161 | 0.0233 | 0.0307 | 72% |
| Na–Cl | 2.710 | 1 | 0.0062 | 0.0074 | 0.0111 | 0.0155 | 0.0225 | 0.0296 | 66% |
| Na–Cl | 2.736 | 1 | 0.0065 | 0.0081 | 0.0126 | 0.0177 | 0.0257 | 0.0340 | 71% |
| Na–Cl | 2.740 | 1 | 0.0067 | 0.0084 | 0.0130 | 0.0183 | 0.0267 | 0.0352 | 68% |
| Na–Cl | 2.741 | 1 | 0.0073 | 0.0094 | 0.0151 | 0.0214 | 0.0314 | 0.0414 | 69% |
| Na–Cl | 2.759 | 1 | 0.0069 | 0.0087 | 0.0137 | 0.0193 | 0.0282 | 0.0372 | 61% |
| Na–Cl | 2.765 | 1 | 0.0069 | 0.0092 | 0.0146 | 0.0207 | 0.0303 | 0.0400 | 63% |
| Na–Cl | 2.768 | 1 | 0.0072 | 0.0092 | 0.0145 | 0.0206 | 0.0302 | 0.0398 | 58% |
| Na–Cl | 2.780 | 1 | 0.0072 | 0.0097 | 0.0156 | 0.0223 | 0.0327 | 0.0432 | 55% |
| Na–Cl | 2.809 | 1 | 0.0081 | 0.0114 | 0.0189 | 0.0272 | 0.0399 | 0.0529 | 67% |
| Na–Cl | 2.817 | 1 | 0.0076 | 0.0108 | 0.0178 | 0.0256 | 0.0376 | 0.0497 | 73% |
| Na–Cl | 2.821 | 1 | 0.0082 | 0.0115 | 0.0190 | 0.0273 | 0.0401 | 0.0532 | 59% |
| Na–Cl | 2.825 | 1 | 0.0080 | 0.0111 | 0.0183 | 0.0263 | 0.0387 | 0.0512 | 50% |
| Na–Cl | 2.833 | 1 | 0.0083 | 0.0121 | 0.0204 | 0.0294 | 0.0433 | 0.0574 | 56% |
| Na–Cl | 2.852 | 1 | 0.0085 | 0.0120 | 0.0202 | 0.0291 | 0.0428 | 0.0567 | 57% |
| Na–Cl | 2.902 | 1 | 0.0102 | 0.0168 | 0.0297 | 0.0434 | 0.0643 | 0.0853 | 58% |
| Na–Cl | 2.910 | 1 | 0.0091 | 0.0141 | 0.0244 | 0.0354 | 0.0523 | 0.0693 | 54% |
| Na–Cl | 2.927 | 1 | 0.0117 | 0.0232 | 0.0423 | 0.0623 | 0.0927 | 0.1232 | 60% |
| Na–Cl | 2.930 | 1 | 0.0095 | 0.0155 | 0.0271 | 0.0394 | 0.0584 | 0.0775 | 53% |
| Na–Cl | 2.964 | 1 | 0.0102 | 0.0174 | 0.0308 | 0.0450 | 0.0667 | 0.0886 | 49% |
| Na–Cl | 3.033 | 1 | 0.0228 | 0.0669 | 0.1296 | 0.1933 | 0.2891 | 0.3851 | 29% |
| Na–Cl | 3.046 | 1 | 0.0295 | 0.0982 | 0.1922 | 0.2871 | 0.4298 | 0.5727 | 16% |
| Na–Cl | 3.104 | 1 | 0.0180 | 0.0459 | 0.0877 | 0.1304 | 0.1948 | 0.2594 | 17% |
| Na–Cu | 3.331 | 1 | 0.0076 | 0.0128 | 0.0224 | 0.0327 | 0.0484 | 0.0642 | 43% |
| Cu–Cl | 2.155 | 1 | 0.0022 | 0.0024 | 0.0029 | 0.0037 | 0.0051 | 0.0065 | 92% |
| Cu–Cl | 2.167 | 1 | 0.0024 | 0.0025 | 0.0032 | 0.0042 | 0.0058 | 0.0075 | 90% |
| Cu–Cl | 2.169 | 1 | 0.0024 | 0.0028 | 0.0036 | 0.0048 | 0.0067 | 0.0087 | 90% |
| Cu–Cl | 2.193 | 1 | 0.0026 | 0.0031 | 0.0042 | 0.0057 | 0.0080 | 0.0105 | 90% |
| Cu–Cl | 2.196 | 1 | 0.0026 | 0.0028 | 0.0036 | 0.0047 | 0.0066 | 0.0086 | 93% |
| Cu–Cl | 2.203 | 1 | 0.0026 | 0.0029 | 0.0038 | 0.0050 | 0.0070 | 0.0091 | 93% |
| Cu–Cl | 2.210 | 1 | 0.0028 | 0.0033 | 0.0046 | 0.0062 | 0.0088 | 0.0115 | 91% |
| Cu–Cl | 2.213 | 1 | 0.0027 | 0.0032 | 0.0044 | 0.0060 | 0.0085 | 0.0111 | 91% |
| Cu–Cl | 2.287 | 1 | 0.0031 | 0.0035 | 0.0049 | 0.0066 | 0.0094 | 0.0123 | 87% |
| Cu–Cl | 2.301 | 1 | 0.0033 | 0.0038 | 0.0054 | 0.0074 | 0.0106 | 0.0139 | 85% |
| Cu–Cl | 2.313 | 1 | 0.0034 | 0.0041 | 0.0061 | 0.0084 | 0.0121 | 0.0159 | 83% |
| Cu–Cl | 2.319 | 1 | 0.0034 | 0.0041 | 0.0059 | 0.0082 | 0.0119 | 0.0156 | 83% |
| Cu–Cl | 2.330 | 1 | 0.0037 | 0.0045 | 0.0067 | 0.0094 | 0.0136 | 0.0179 | 84% |
| Cu–Cl | 2.335 | 1 | 0.0036 | 0.0044 | 0.0065 | 0.0090 | 0.0130 | 0.0172 | 84% |
| Cu–Cl | 2.346 | 1 | 0.0037 | 0.0046 | 0.0069 | 0.0096 | 0.0140 | 0.0184 | 83% |
| Cu–Cl | 2.365 | 1 | 0.0040 | 0.0050 | 0.0077 | 0.0109 | 0.0159 | 0.0210 | 83% |
| Cu–Cl | 2.367 | 1 | 0.0052 | 0.0095 | 0.0167 | 0.0243 | 0.0360 | 0.0478 | 76% |
| Cu–Cl | 2.376 | 1 | 0.0041 | 0.0052 | 0.0081 | 0.0115 | 0.0168 | 0.0221 | 81% |
| Cu–Cl | 2.390 | 1 | 0.0043 | 0.0057 | 0.0092 | 0.0131 | 0.0191 | 0.0253 | 81% |
| Cu–Cl | 2.415 | 1 | 0.0045 | 0.0063 | 0.0103 | 0.0147 | 0.0215 | 0.0285 | 73% |
| Cu–Cl | 2.420 | 1 | 0.0047 | 0.0067 | 0.0110 | 0.0157 | 0.0231 | 0.0306 | 78% |
| Te–Cl | 2.397 | 1 | 0.0020 | 0.0022 | 0.0028 | 0.0037 | 0.0052 | 0.0067 | 93% |
| Te–Cl | 2.406 | 1 | 0.0021 | 0.0023 | 0.0029 | 0.0039 | 0.0054 | 0.0071 | 92% |
| Te–Cl | 2.416 | 1 | 0.0021 | 0.0023 | 0.0030 | 0.0040 | 0.0057 | 0.0074 | 91% |
| Te–Cl | 2.447 | 1 | 0.0023 | 0.0026 | 0.0036 | 0.0049 | 0.0070 | 0.0091 | 88% |
| Te–Cl | 2.761 | 1 | 0.0041 | 0.0065 | 0.0111 | 0.0160 | 0.0237 | 0.0314 | 61% |
| Te–Cl | 2.837 | 1 | 0.0044 | 0.0065 | 0.0111 | 0.0160 | 0.0236 | 0.0313 | 67% |
| Te–Cl | 2.925 | 1 | 0.0048 | 0.0085 | 0.0149 | 0.0218 | 0.0324 | 0.0429 | 62% |
| Te–Cl | 3.016 | 1 | 0.0053 | 0.0098 | 0.0175 | 0.0257 | 0.0381 | 0.0507 | 49% |
| Cu–Te | 2.494 | 1 | 0.0025 | 0.0032 | 0.0051 | 0.0073 | 0.0107 | 0.0142 | 80% |
| Cu–Te | 2.494 | 1 | 0.0024 | 0.0031 | 0.0050 | 0.0071 | 0.0104 | 0.0138 | 81% |
| Cu–Te | 2.501 | 1 | 0.0025 | 0.0033 | 0.0054 | 0.0077 | 0.0112 | 0.0148 | 79% |
| Cu–Te | 2.512 | 1 | 0.0026 | 0.0036 | 0.0058 | 0.0084 | 0.0123 | 0.0163 | 79% |

Where a shell is narrow, a measurement sees its thermal σ² and the static variance of its lengths added together. By kind, and split at any gap of over 0.2 Å, these are:

| Pair | Contacts in the primitive cell | Mean length (Å) | Static variance (Å²) | Thermal σ² at 20 K (Å²) | At 300 K | Range of lengths (Å) | Range of σ² at 300 K |
| --- | --- | --- | --- | --- | --- | --- | --- |
| Na–Cl | 24 | 2.841 | 0.0124 | 0.0099 | 0.0495 | 2.700 to 3.104 | 0.0155 to 0.2871 |
| Na–Cu | 1 | 3.331 | 0.0000 | 0.0076 | 0.0327 | 3.331 to 3.331 | 0.0327 to 0.0327 |
| Cu–Cl | 21 | 2.289 | 0.0074 | 0.0034 | 0.0090 | 2.155 to 2.420 | 0.0037 to 0.0243 |
| Te–Cl from 2.40 Å | 4 | 2.417 | 0.0004 | 0.0021 | 0.0041 | 2.397 to 2.447 | 0.0037 to 0.0049 |
| Te–Cl from 2.76 Å | 4 | 2.885 | 0.0091 | 0.0046 | 0.0199 | 2.761 to 3.016 | 0.0160 to 0.0257 |
| Cu–Te | 4 | 2.500 | 0.0001 | 0.0025 | 0.0076 | 2.494 to 2.512 | 0.0071 to 0.0084 |

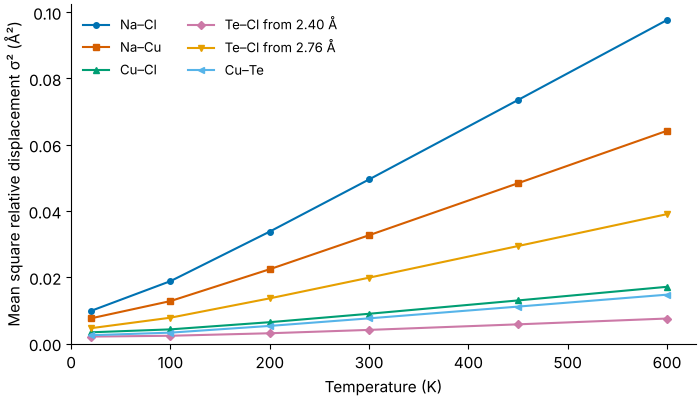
The mean σ² of each kind of near contact in S4. A stiff bond has a small value that rises slowly.

#### Pair distribution

Every pair within 13.5 Å adds a Gaussian of variance σ² at its distance. With ρᵢⱼ(r) the pairs of two elements per Å and per atom, each counted from both of its atoms, ρ the atoms per Å³ and w an element's weight, G(r) = Σ wᵢ·wⱼ·ρᵢⱼ(r)/(⟨w⟩²·r) − 4πr·ρ. Here ρ = 1/22.696. For X-rays w is taken as the atomic number, and for neutrons it is the natural element's scattering length in pymatgen's table. At 300 K, in 1/Å²:

| r (Å) | X-rays | neutrons |
| --- | --- | --- |
| 1.20 | −0.66 | −0.66 |
| 1.30 | −0.72 | −0.72 |
| 1.40 | −0.77 | −0.77 |
| 1.50 | −0.83 | −0.83 |
| 1.60 | −0.88 | −0.88 |
| 1.70 | −0.94 | −0.94 |
| 1.80 | −0.99 | −0.99 |
| 1.90 | −1.04 | −1.04 |
| 2.00 | −1.04 | −1.03 |
| 2.10 | −0.32 | −0.24 |
| 2.20 | 0.78 | 0.96 |
| 2.30 | 0.95 | 0.88 |
| 2.40 | 2.05 | 0.84 |
| 2.50 | 1.47 | 0.04 |
| 2.60 | 0.12 | −0.47 |
| 2.70 | −0.33 | −0.43 |
| 2.80 | −0.27 | −0.37 |
| 2.90 | −0.37 | −0.53 |
| 3.00 | −0.59 | −0.77 |
| 3.10 | −0.77 | −0.90 |
| 3.20 | −0.80 | −0.79 |
| 3.30 | −0.61 | −0.34 |
| 3.40 | −0.21 | 0.39 |
| 3.50 | 0.31 | 1.22 |
| 3.60 | 0.78 | 1.87 |
| 3.70 | 1.01 | 2.06 |
| 3.80 | 0.99 | 1.78 |
| 3.90 | 0.88 | 1.31 |
| 4.00 | 0.74 | 0.84 |
| 4.10 | 0.54 | 0.43 |
| 4.20 | 0.23 | 0.10 |
| 4.30 | −0.16 | −0.18 |
| 4.40 | −0.58 | −0.58 |
| 4.50 | −0.88 | −0.95 |
| 4.60 | −1.03 | −1.14 |
| 4.70 | −1.05 | −1.20 |
| 4.80 | −0.93 | −1.16 |
| 4.90 | −0.71 | −1.06 |
| 5.00 | −0.51 | −0.90 |
| 5.10 | −0.38 | −0.67 |
| 5.20 | −0.26 | −0.39 |
| 5.30 | −0.13 | −0.12 |
| 5.40 | 0.03 | 0.11 |
| 5.50 | 0.22 | 0.33 |
| 5.60 | 0.39 | 0.50 |
| 5.70 | 0.53 | 0.58 |
| 5.80 | 0.57 | 0.54 |
| 5.90 | 0.51 | 0.40 |
| 6.00 | 0.39 | 0.28 |
| 6.10 | 0.29 | 0.27 |
| 6.20 | 0.24 | 0.32 |
| 6.30 | 0.19 | 0.35 |
| 6.40 | 0.11 | 0.28 |
| 6.50 | −0.02 | 0.16 |
| 6.60 | −0.16 | 0.02 |
| 6.70 | −0.32 | −0.12 |
| 6.80 | −0.46 | −0.22 |
| 6.90 | −0.55 | −0.26 |
| 7.00 | −0.51 | −0.20 |
| 7.10 | −0.34 | −0.08 |
| 7.20 | −0.14 | 0.03 |
| 7.30 | −0.02 | 0.06 |
| 7.40 | 0.00 | 0.01 |
| 7.50 | −0.04 | −0.11 |
| 7.60 | −0.10 | −0.24 |
| 7.70 | −0.12 | −0.35 |
| 7.80 | −0.07 | −0.39 |
| 7.90 | 0.01 | −0.35 |
| 8.00 | 0.11 | −0.26 |

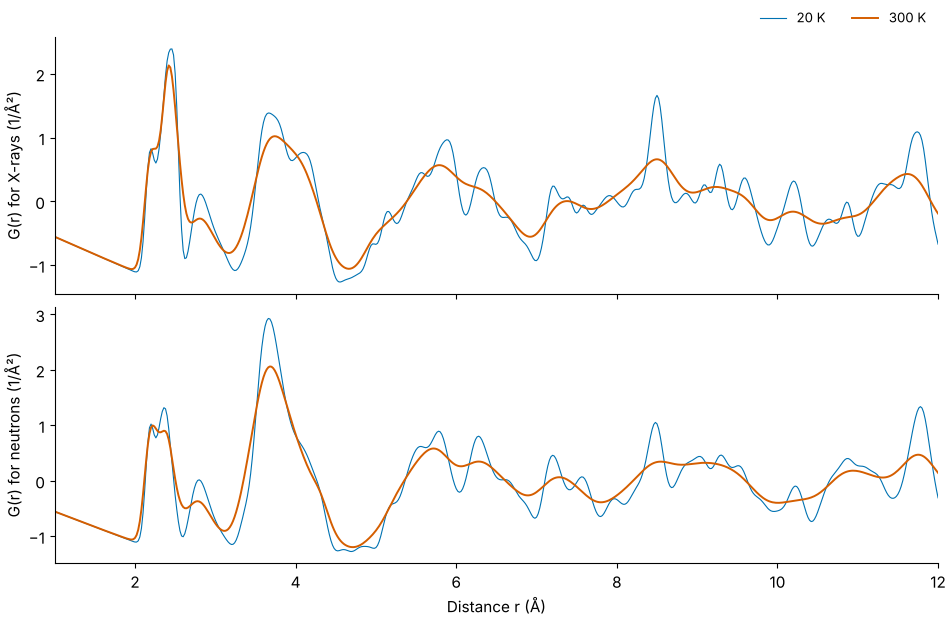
The reduced pair distribution function of S4 at 20 and 300 K, weighted for X-rays and for neutrons. The peaks' widths come from harmonic vibration alone, with no instrument's blur.

#### Kinetic energies and isotopes

An atom's kinetic energy K is half of its share of every mode's energy, and its mean force constant is its mass times its mean square angular frequency. K exceeds the classical 3kT/2 by an amount that, when hot, goes as the force constant over the mass, so among one element's sites the stiffest draws the heavy isotopes most. Modes too soft to count elsewhere are given their classical energy here. For a nominal isotope one unit heavier than the element's mean mass m, whether or not it has one, ln β = (K/kT − 3/2)/(m + 1), to first order in the mass. For the first site below at 300 K that is (40.264/25.852 − 1.5)/(22.99 + 1) = 2.40×10⁻³. Between two phases at equilibrium the difference of their 1000 ln β is the vibrational part of the fractionation, per thousand. In the heaviest elements the nucleus's size matters more.

| Element | Atoms | Nearest neighbour (Å) | K at 20 K (meV) | K at 300 K | K at 600 K | Force constant (N/m) | 1000 ln β at 300 K | At 600 K |
| --- | --- | --- | --- | --- | --- | --- | --- | --- |
| Na | 1 | 2.710 | 11.946 | 40.264 | 78.306 | 27 | 2.40 | 0.60 |
| Na | 1 | 2.700 | 12.701 | 40.343 | 78.345 | 29 | 2.52 | 0.64 |
| Na | 1 | 2.736 | 11.761 | 40.259 | 78.304 | 27 | 2.39 | 0.60 |
| Na | 1 | 2.710 | 13.760 | 40.557 | 78.454 | 33 | 2.87 | 0.72 |
| Cl | 1 | 2.741 | 12.479 | 40.321 | 78.335 | 44 | 1.64 | 0.41 |
| Cl | 1 | 2.406 | 15.443 | 41.442 | 78.916 | 77 | 2.83 | 0.72 |
| Cl | 1 | 2.155 | 17.138 | 41.991 | 79.200 | 93 | 3.41 | 0.87 |
| Cl | 1 | 2.447 | 14.506 | 41.130 | 78.754 | 68 | 2.50 | 0.64 |
| Cl | 1 | 2.367 | 15.978 | 41.208 | 78.786 | 69 | 2.58 | 0.65 |
| Cl | 1 | 2.210 | 15.166 | 41.169 | 78.771 | 69 | 2.54 | 0.64 |
| Cl | 1 | 2.330 | 15.830 | 41.197 | 78.781 | 69 | 2.57 | 0.65 |
| Cl | 1 | 2.213 | 16.860 | 41.774 | 79.083 | 86 | 3.18 | 0.81 |
| Cl | 1 | 2.416 | 15.398 | 41.396 | 78.892 | 76 | 2.78 | 0.71 |
| Cl | 1 | 2.169 | 14.888 | 41.222 | 78.803 | 71 | 2.59 | 0.66 |
| Cl | 1 | 2.193 | 17.008 | 41.765 | 79.078 | 86 | 3.17 | 0.81 |
| Cl | 1 | 2.397 | 15.301 | 41.451 | 78.922 | 77 | 2.84 | 0.73 |
| Cl | 1 | 2.335 | 15.702 | 41.145 | 78.754 | 68 | 2.51 | 0.64 |
| Cl | 1 | 2.196 | 14.557 | 41.014 | 78.693 | 64 | 2.37 | 0.60 |
| Cl | 1 | 2.167 | 17.659 | 41.890 | 79.143 | 90 | 3.30 | 0.84 |
| Cl | 1 | 2.203 | 16.207 | 41.560 | 78.974 | 80 | 2.95 | 0.75 |
| Cu | 1 | 2.319 | 10.606 | 40.024 | 78.186 | 64 | 0.75 | 0.19 |
| Cu | 1 | 2.155 | 10.247 | 40.532 | 78.461 | 92 | 1.05 | 0.27 |
| Cu | 1 | 2.210 | 9.550 | 40.099 | 78.230 | 68 | 0.79 | 0.20 |
| Cu | 1 | 2.313 | 10.412 | 39.996 | 78.172 | 62 | 0.73 | 0.18 |
| Cu | 1 | 2.169 | 9.428 | 40.325 | 78.352 | 81 | 0.93 | 0.24 |
| Cu | 1 | 2.301 | 10.323 | 39.966 | 78.156 | 61 | 0.71 | 0.18 |
| Cu | 1 | 2.196 | 9.717 | 40.264 | 78.318 | 77 | 0.89 | 0.23 |
| Cu | 1 | 2.287 | 10.564 | 40.032 | 78.190 | 64 | 0.75 | 0.19 |
| Te | 1 | 2.397 | 11.903 | 40.481 | 78.422 | 176 | 0.51 | 0.13 |
| Te | 1 | 2.406 | 11.719 | 40.406 | 78.382 | 168 | 0.49 | 0.12 |

### Limits

As a test, six supercells were drawn from the harmonic phonons' own distribution of displacements, with zero-point motion. This is the rms force that the harmonic constants miss in them, as a share of the whole, at the first of 100, 300 and 600 K where it passes 40%. A large share need not shift an element's mean frequency much.

| T (K) | All atoms of S4 | Na | Cl | Cu | Te |
| --- | --- | --- | --- | --- | --- |
| 100 | 32% | 48% | 31% | 34% | 22% |
| 300 | 65% | 89% | 64% | 48% | 31% |

The motion is harmonic, so the peaks are symmetric. These values have no error bar of their own. For these phonons DFT's structure of S4 was relaxed afresh in the learned potential, which changed it by 2.9% in volume and up to 0.62 Å in an atom's place. The phonons are those of the result, which can differ from the search's structure too. In S4 65% of the rms force at 300 K isn't harmonic, so its values at that temperature and above are rough. For Na in S4 48% of the rms force isn't harmonic at 100 K, so that element's motion is rough from there. No separate long-range electric term is added to the phonons, so the splitting of longitudinal from transverse optical modes is missing at Γ and rough near it. The Na–Cl shell has no clear end, as the next distance after 3.104 Å is 3.400 Å. The Na–Cu shell has no clear end, as the next distance after 3.331 Å is 3.480 Å.

## Optical properties of Na2Cu4TeCl8 in polymorph S4

It is one ordered structure, in space group P1.

#### Set-up

The cell has 30 atoms, and these vectors in Å, which fix the axes x, y and z and all fractional coordinates: a₁ = (8.3770, 0.0011, 0.0497); a₂ = (1.0880, 8.9258, 0.0021); a₃ = (2.3863, 1.3342, 8.8624). The ground state is that of r²SCAN+rVV10 in VASP, at 600 eV on a 3×3×3 mesh, with 240 valence electrons.

```
       N       E                     dE             d eps       ncg     rms          rms(c)
DAV:   1    -0.270713375777E+03   -0.27071E+03   -0.13228E+01  5955   0.230E+01    0.114E+01
DAV:   2    -0.270107835987E+03    0.60554E+00   -0.12702E+01  4911   0.419E+01    0.908E+00
DAV:   3    -0.269614222737E+03    0.49361E+00   -0.28328E+00  5118   0.198E+01    0.362E+00
DAV:   4    -0.269650981055E+03   -0.36758E-01   -0.71561E-01  6027   0.730E+00    0.206E+00
DAV:   5    -0.269663178402E+03   -0.12197E-01   -0.11838E-01  6522   0.186E+00    0.103E+00
DAV:   6    -0.269661199804E+03    0.19786E-02   -0.45295E-02  5307   0.271E+00    0.552E-01
DAV:   7    -0.269660594817E+03    0.60499E-03   -0.10617E-02  5919   0.119E+00    0.392E-01
DAV:   8    -0.269660444221E+03    0.15060E-03   -0.26779E-03  6297   0.312E-01    0.280E-01
DAV:   9    -0.269660346803E+03    0.97418E-04   -0.85371E-04  6918   0.341E-01    0.189E-01
DAV:  10    -0.269660208798E+03    0.13801E-03   -0.42931E-04  5991   0.266E-01    0.779E-02
DAV:  11    -0.269660171606E+03    0.37192E-04   -0.21030E-04  4533   0.173E-01    0.357E-02
DAV:  12    -0.269660166378E+03    0.52280E-05   -0.83017E-05  4110   0.494E-02
   1 F= -.26966017E+03 E0= -.26966017E+03  d E =-.989558E-17
```

Its density was then held while many empty bands were found on other meshes. ε₂ is the sum of the squared dipoles of all the vertical transitions at each energy, integrated by tetrahedra, and ε₁ follows from it by the Kramers–Kronig relation. This treats electrons and holes as independent, so it has no excitons, no local fields and no transitions that need a phonon. These are the optical run's main settings.

```
ENCUT = 600
NBANDS = 312
ISMEAR = -5
SIGMA = 0.03
METAGGA = R2SCAN
LUSE_VDW = True
BPARAM = 11.95
CPARAM = 0.0093
ICHARG = 11
LOPTICS = True
OMEGAMAX = 120
NEDOS = 12001
CSHIFT = 1e-06
```

#### Convergence

On the 3×2×2 mesh VASP's real part begins with the static tensor:

```
  frequency dependent      REAL DIELECTRIC FUNCTION (independent particle, no local field effects) density-density
     E(ev)        X           Y           Z          XY          YZ          ZX
    0.000000    5.868075    5.493889    4.746657   -0.066208   -0.223014    0.249095
```

On the 4×3×3 mesh VASP's real part begins with the static tensor:

```
  frequency dependent      REAL DIELECTRIC FUNCTION (independent particle, no local field effects) density-density
     E(ev)        X           Y           Z          XY          YZ          ZX
    0.000000    5.958810    5.453224    4.753847   -0.067368   -0.224450    0.239870
```

| Mesh | Distinct points | Bands | Complete to (eV) | Least direct gap (eV) | ε₁(0) along x | Along y | Along z | Mean |
| --- | --- | --- | --- | --- | --- | --- | --- | --- |
| 3×2×2 | 8 | 320 | 23.1 | 1.049 | 5.868 | 5.494 | 4.747 | 5.370 |
| 4×3×3 | 19 | 360 | 26.2 | 0.997 | 5.959 | 5.453 | 4.754 | 5.389 |

A run is complete up to its top band's lowest level, measured from the valence top. VASP rounds the number of bands up to suit its processors, so two meshes can have unlike numbers. The finer mesh is the one used from here on. As a check, the static limit was also summed directly from the dipoles at the mesh's points, as ε = 1 + (8π e²/V) Σ w r²/ΔE, where r² is the squared dipole as a mean over x, y and z, with e² = 14.400 eV Å, V = 661.63 Å³ and w each point's weight with its spins. That gives 5.397, against 5.389 from VASP. Up to 21 eV, where both runs are complete, this sum is 5.330 on the coarser mesh and 5.339 on the finer. The table shows how this sum and the oscillator strengths build up with the transitions' energy.

| Up to (eV) | ε₁(0) so far | Electrons' worth of strength |
| --- | --- | --- |
| 1 | 1.003 | 0.00 |
| 2 | 1.869 | 1.03 |
| 3 | 2.455 | 2.75 |
| 4 | 2.644 | 3.83 |
| 5 | 3.105 | 8.34 |
| 6 | 3.422 | 12.83 |
| 7 | 3.649 | 17.45 |
| 8 | 3.896 | 24.16 |
| 10 | 4.404 | 43.97 |
| 12 | 4.808 | 67.21 |
| 14 | 5.067 | 87.97 |
| 16 | 5.200 | 102.16 |
| 18 | 5.276 | 112.69 |
| 20 | 5.323 | 120.73 |
| 22 | 5.352 | 126.85 |
| 24 | 5.370 | 131.42 |
| 26 | 5.382 | 134.74 |
| 28 | 5.388 | 136.89 |
| 30 | 5.390 | 137.92 |
| all | 5.397 | 142.45 |

A complete set of bands would give about the cell's 240 electrons, so 98 are missing, all in transitions above 26.2 eV. One electron's strength at the energy ΔE adds (4π e² ħ²/mV)/ΔE² = 2.08 eV²/ΔE² to the static permittivity. So the permittivity here is too low, by at most 98 × 2.08/26.2² = 0.30, and by less as far as those transitions lie higher.

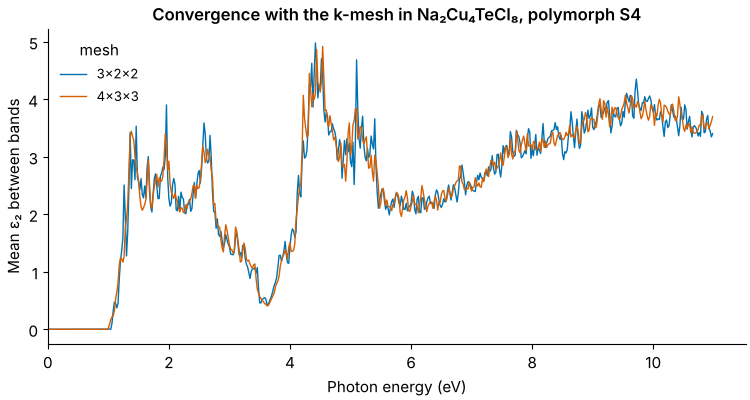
The mean ε₂ of transitions between bands on each k-mesh, as calculated, with no shift and no further smoothing.

#### The gap

The band edges were sought on the finer mesh and in a further run at the held density, at Γ and at the band edges' own points. These are VASP's levels in eV round the gap, where the edges and the least direct gap lie.

```
 k-point     2 :       0.0000   -0.5000   -0.5000
  band No.  band energies     occupation
    119       2.4600      2.00000
    120       2.6454      2.00000
    121       3.8131      0.00000
    122       4.1103      0.00000
 k-point     3 :      -0.5000   -0.5000    0.0000
  band No.  band energies     occupation
    119       2.4703      2.00000
    120       2.5109      2.00000
    121       3.5577      0.00000
    122       4.0422      0.00000
 k-point     1 :       0.5000    0.3333    0.3333
  band No.  band energies     occupation
    119       2.5087      2.00000
    120       2.6165      2.00000
    121       3.6133      0.00000
    122       4.0813      0.00000
```

So r²SCAN+rVV10 has the valence top at (0, -0.5, -0.5) and the conduction bottom at (-0.5, -0.5, 0), and its gap is 3.5577 − 2.6454 = 0.912 eV. The least direct gap is 0.997 eV, at (0.5, 0.333, 0.333).

A semilocal functional tends to make gaps too narrow, so the levels were calculated again in the hybrid HSE06. A gap needs fewer k-points than a spectrum does. It was run at 500 eV on a 3×2×2 mesh, with the band edges' own points added at no weight where the mesh lacks them. r²SCAN was run first with the same settings and no rVV10, to give the starting orbitals and a gap to compare with.

```
 k-point     7 :       0.0000    0.5000    0.5000
  band No.  band energies     occupation
    119       2.4842      2.00000
    120       2.6705      2.00000
    121       3.8311      0.00000
    122       4.1257      0.00000
 k-point     9 :      -0.5000   -0.5000    0.0000
  band No.  band energies     occupation
    119       2.4957      2.00000
    120       2.5358      2.00000
    121       3.5783      0.00000
    122       4.0592      0.00000
 k-point     8 :       0.3333    0.5000    0.5000
  band No.  band energies     occupation
    119       2.5335      2.00000
    120       2.6692      2.00000
    121       3.7110      0.00000
    122       4.0796      0.00000
```

Its gap is 3.5783 − 2.6705 = 0.908 eV, and its least direct gap among these few points 1.042 eV. The hybrid then took these settings and cycles.

```
ENCUT = 500
NBANDS = 132
GGA = PE
LHFCALC = True
HFSCREEN = 0.20787
PRECFOCK = Fast
```

```
       N       E                     dE             d eps       ncg     rms          rms(c)
DAV:   1    -0.111851791589E+03   -0.11185E+03   -0.36282E+00  3672   0.188E+01    0.397E+00
DAV:   2    -0.111841915654E+03    0.98759E-02   -0.17369E+00  2700   0.127E+01    0.436E+00
DAV:   3    -0.111827620415E+03    0.14295E-01   -0.38777E-01  4044   0.355E+00    0.371E+00
DAV:   4    -0.111828310386E+03   -0.68997E-03   -0.63872E-02  3192   0.126E+00    0.287E+00
DAV:   5    -0.111824722621E+03    0.35878E-02   -0.13002E-02  3048   0.910E-01    0.203E+00
DAV:   6    -0.111822873581E+03    0.18490E-02   -0.45763E-03  2688   0.366E-01    0.145E+00
DAV:   7    -0.111821779427E+03    0.10942E-02   -0.55954E-04  1512   0.141E-01    0.106E+00
DAV:   8    -0.111821186163E+03    0.59326E-03   -0.55881E-04  1512   0.119E-01    0.800E-01
DAV:   9    -0.111820885131E+03    0.30103E-03   -0.36024E-04  1512   0.108E-01    0.590E-01
DAV:  10    -0.111820732996E+03    0.15213E-03   -0.31833E-04  1512   0.103E-01
   1 F= -.11182073E+03 E0= -.11182073E+03  d E =-.113080E-17
```

These are its levels at every point that was run.

```
 k-point     1 :       0.0000    0.0000    0.0000
  band No.  band energies     occupation
    119       1.5564      2.00000
    120       1.5992      2.00000
    121       3.9771      0.00000
    122       4.2714      0.00000
 k-point     2 :       0.3333    0.0000    0.0000
  band No.  band energies     occupation
    119       1.5280      2.00000
    120       1.5924      2.00000
    121       3.7319      0.00000
    122       4.2660      0.00000
 k-point     3 :       0.0000    0.5000    0.0000
  band No.  band energies     occupation
    119       1.5405      2.00000
    120       1.6284      2.00000
    121       3.9030      0.00000
    122       4.1888      0.00000
 k-point     4 :       0.3333    0.5000    0.0000
  band No.  band energies     occupation
    119       1.5285      2.00000
    120       1.5972      2.00000
    121       3.6729      0.00000
    122       4.1892      0.00000
 k-point     5 :       0.0000    0.0000    0.5000
  band No.  band energies     occupation
    119       1.5634      2.00000
    120       1.6654      2.00000
    121       3.9620      0.00000
    122       4.3002      0.00000
 k-point     6 :       0.3333    0.0000    0.5000
  band No.  band energies     occupation
    119       1.5820      2.00000
    120       1.6534      2.00000
    121       3.7446      0.00000
    122       4.2132      0.00000
 k-point     7 :       0.0000    0.5000    0.5000
  band No.  band energies     occupation
    119       1.5278      2.00000
    120       1.6952      2.00000
    121       3.8656      0.00000
    122       4.2621      0.00000
 k-point     8 :       0.3333    0.5000    0.5000
  band No.  band energies     occupation
    119       1.5937      2.00000
    120       1.6970      2.00000
    121       3.7273      0.00000
    122       4.1901      0.00000
 k-point     9 :      -0.5000   -0.5000    0.0000
  band No.  band energies     occupation
    119       1.5159      2.00000
    120       1.5902      2.00000
    121       3.5970      0.00000
    122       4.1515      0.00000
```

The valence top lies at (0.333, 0.5, 0.5) and the conduction bottom at (-0.5, -0.5, 0), so the gap is 3.5970 − 1.6970 = 1.900 eV. Among these points the least direct gap is 2.007 eV, at (-0.5, -0.5, 0). At the same settings the hybrid thus changes the gap by +0.992 eV. Those settings, with no rVV10, a lower cutoff and fewer points, take the gap from r²SCAN+rVV10's 0.912 to 0.908 eV, which no error bar here covers. Against the gap of the spectrum's own bands, HSE06's lies 1.9000 − 0.9123 = 0.9877 eV higher. Moving all their empty levels up by that puts their least direct gap at 0.997 + 0.988 = 1.98 eV.

For an error bar both were run again on a 2×2×2 mesh. First r²SCAN, then HSE06:

```
 k-point     7 :       0.0000    0.5000    0.5000
  band No.  band energies     occupation
    119       2.4844      2.00000
    120       2.6724      2.00000
    121       3.8295      0.00000
    122       4.1257      0.00000
 k-point     4 :       0.5000    0.5000    0.0000
  band No.  band energies     occupation
    119       2.4968      2.00000
    120       2.5361      2.00000
    121       3.5759      0.00000
    122       4.0583      0.00000
```

```
 k-point     7 :       0.0000    0.5000    0.5000
  band No.  band energies     occupation
    119       1.5264      2.00000
    120       1.6947      2.00000
    121       3.8632      0.00000
    122       4.2615      0.00000
 k-point     4 :       0.5000    0.5000    0.0000
  band No.  band energies     occupation
    119       1.5141      2.00000
    120       1.5886      2.00000
    121       3.5987      0.00000
    122       4.1511      0.00000
```

Here the gaps are 3.5759 − 2.6724 = 0.903 eV and 3.5987 − 1.6947 = 1.904 eV, so the hybrid's change is +1.000 eV. HSE06's gaps on the two meshes differ by |1.9000 − 1.9040| = 0.0040 eV.

Heavy atoms' orbitals make up part of the band edges, so r²SCAN was also run with spinors and spin–orbit coupling, self-consistently on a 2×2×2 mesh with the band edges' own points added. Without the coupling it gave edges that are already printed above. These are the edges with it, where each level holds one electron.

```
 k-point     7 :       0.0000    0.5000    0.5000
  band No.  band energies     occupation
    237       2.5087      1.00000
    238       2.5087      1.00000
    239       2.6841      1.00000
    240       2.6841      1.00000
    241       3.7770      0.00000
    242       3.7770      0.00000
    243       4.0365      0.00000
    244       4.0365      0.00000
 k-point     4 :       0.5000    0.5000    0.0000
  band No.  band energies     occupation
    237       2.5186      1.00000
    238       2.5186      1.00000
    239       2.5540      1.00000
    240       2.5540      1.00000
    241       3.5382      0.00000
    242       3.5382      0.00000
    243       3.9474      0.00000
    244       3.9474      0.00000
```

The gap goes from 3.5759 − 2.6724 = 0.903 eV to 3.5382 − 2.6841 = 0.854 eV, a change of -0.049 eV. Added to HSE06's gap, that gives 1.85 eV. The spectrum below leaves the coupling out.

#### Which transitions are allowed

A transition's oscillator strength along an axis is f = ΔE |r|² / (ħ²/2m), with r the dipole between its two states, read from VASP's file WAVEDER. It is added up over degenerate levels, for one spin. ħ²/2m is 3.810 eV Å². Here and below, physical constants are CODATA's. V1 is the highest filled band and C1 the lowest empty one. Here a transition counts as allowed if f reaches 0.05 along some axis, as forbidden if it stays under 0.001, and as weak in between. These are the lowest at the points of the further run, among those from at most the 11 highest filled bands to at most the 7 lowest empty ones, with r²SCAN+rVV10's own energies.

At (0.5, 0.333, 0.333):

| ΔE (eV) | From | To | r² along x, y, z (Å²) | f along x | f along y | f along z | Kind |
| --- | --- | --- | --- | --- | --- | --- | --- |
| 0.997 | V1 (Cu d 84% and Cl p 12%) | C1 (Te p 45%, Cu d 24% and Cl p 21%) | 0.1020, 0.0206, 0.0183 | 0.0267 | 0.0054 | 0.0048 | weak |
| 1.105 | V2 (Cu d 83% and Cl p 12%) | C1 (Te p 45%, Cu d 24% and Cl p 21%) | 0.1361, 0.0421, 0.0089 | 0.0395 | 0.0122 | 0.0026 | weak |
| 1.187 | V3 (Cu d 86% and Cl p 11%) | C1 (Te p 45%, Cu d 24% and Cl p 21%) | 0.1833, 0.0679, 0.0060 | 0.0571 | 0.0211 | 0.0019 | allowed |
| 1.278 | V4 (Cu d 85%) | C1 (Te p 45%, Cu d 24% and Cl p 21%) | 0.5928, 0.0224, 0.0062 | 0.1988 | 0.0075 | 0.0021 | allowed |
| 1.342 | V5 (Cu d 87%) | C1 (Te p 45%, Cu d 24% and Cl p 21%) | 0.8512, 0.1382, 0.0198 | 0.2998 | 0.0487 | 0.0070 | allowed |
| 1.388 | V6 (Cu d 83% and Cl p 11%) | C1 (Te p 45%, Cu d 24% and Cl p 21%) | 0.0926, 0.0034, 0.0104 | 0.0337 | 0.0013 | 0.0038 | weak |
| 1.431 | V7 (Cu d 88%) | C1 (Te p 45%, Cu d 24% and Cl p 21%) | 0.1180, 0.0450, 0.0000 | 0.0443 | 0.0169 | 0.0000 | weak |
| 1.456 | V8 (Cu d 91%) | C1 (Te p 45%, Cu d 24% and Cl p 21%) | 0.3731, 0.0002, 0.0376 | 0.1425 | 0.0001 | 0.0144 | allowed |
| 1.465 | V1 (Cu d 84% and Cl p 12%) | C2 (Te p 51%, Cl p 26% and Cu d 17%) | 0.0032, 0.0398, 0.0054 | 0.0012 | 0.0153 | 0.0021 | weak |
| 1.498 | V9 (Cu d 86%) | C1 (Te p 45%, Cu d 24% and Cl p 21%) | 0.0951, 0.0018, 0.0041 | 0.0374 | 0.0007 | 0.0016 | weak |
| 1.561 | V1 (Cu d 84% and Cl p 12%) | C3 (Te p 50%, Cl p 26% and Cu d 15%) | 0.0299, 0.0004, 0.0024 | 0.0123 | 0.0002 | 0.0010 | weak |
| 1.573 | V2 (Cu d 83% and Cl p 12%) | C2 (Te p 51%, Cl p 26% and Cu d 17%) | 0.0270, 0.0251, 0.0031 | 0.0112 | 0.0104 | 0.0013 | weak |

At (0, -0.5, -0.5):

| ΔE (eV) | From | To | r² along x, y, z (Å²) | f along x | f along y | f along z | Kind |
| --- | --- | --- | --- | --- | --- | --- | --- |
| 1.168 | V1 (Cu d 84% and Cl p 12%) | C1 (Te p 45%, Cl p 24% and Cu d 24%) | 0.0009, 0.0006, 0.0058 | 0.0003 | 0.0002 | 0.0018 | weak |
| 1.353 | V2 (Cu d 84% and Cl p 11%) | C1 (Te p 45%, Cl p 24% and Cu d 24%) | 0.0780, 0.2109, 0.0017 | 0.0277 | 0.0749 | 0.0006 | allowed |
| 1.392 | V3 (Cu d 84% and Cl p 11%) | C1 (Te p 45%, Cl p 24% and Cu d 24%) | 0.1369, 0.8351, 0.1139 | 0.0500 | 0.3051 | 0.0416 | allowed |
| 1.465 | V1 (Cu d 84% and Cl p 12%) | C2 (Te p 50%, Cl p 28% and Cu d 17%) | 0.0048, 0.0378, 0.0002 | 0.0019 | 0.0146 | 0.0001 | weak |
| 1.472 | V4 (Cu d 87%) | C1 (Te p 45%, Cl p 24% and Cu d 24%) | 0.0556, 0.0409, 0.0109 | 0.0215 | 0.0158 | 0.0042 | weak |
| 1.553 | V5 (Cu d 86%) | C1 (Te p 45%, Cl p 24% and Cu d 24%) | 0.0138, 0.0132, 0.0276 | 0.0056 | 0.0054 | 0.0112 | weak |
| 1.591 | V6 (Cu d 83% and Cl p 11%) | C1 (Te p 45%, Cl p 24% and Cu d 24%) | 0.0157, 0.0031, 0.0135 | 0.0066 | 0.0013 | 0.0056 | weak |
| 1.602 | V7 (Cu d 87%) | C1 (Te p 45%, Cl p 24% and Cu d 24%) | 0.1032, 0.1116, 0.0852 | 0.0434 | 0.0469 | 0.0358 | weak |
| 1.627 | V8 (Cu d 87%) | C1 (Te p 45%, Cl p 24% and Cu d 24%) | 0.0218, 0.0041, 0.0012 | 0.0093 | 0.0018 | 0.0005 | weak |
| 1.635 | V1 (Cu d 84% and Cl p 12%) | C3 (Te p 49%, Cl p 27% and Cu d 18%) | 0.0061, 0.0376, 0.0294 | 0.0026 | 0.0161 | 0.0126 | weak |
| 1.650 | V2 (Cu d 84% and Cl p 11%) | C2 (Te p 50%, Cl p 28% and Cu d 17%) | 0.0002, 0.0086, 0.0001 | 0.0001 | 0.0037 | 0.0000 | weak |
| 1.689 | V3 (Cu d 84% and Cl p 11%) | C2 (Te p 50%, Cl p 28% and Cu d 17%) | 0.0110, 0.0397, 0.0003 | 0.0049 | 0.0176 | 0.0001 | weak |

At (-0.5, -0.5, 0):

| ΔE (eV) | From | To | r² along x, y, z (Å²) | f along x | f along y | f along z | Kind |
| --- | --- | --- | --- | --- | --- | --- | --- |
| 1.047 | V1 (Cu d 84% and Cl p 12%) | C1 (Te p 45%, Cu d 25% and Cl p 20%) | 0.0370, 0.0029, 0.0252 | 0.0102 | 0.0008 | 0.0069 | weak |
| 1.087 | V2 (Cu d 86% and Cl p 10%) | C1 (Te p 45%, Cu d 25% and Cl p 20%) | 0.1506, 0.0979, 0.0171 | 0.0430 | 0.0279 | 0.0049 | weak |
| 1.098 | V3 (Cu d 84% and Cl p 12%) | C1 (Te p 45%, Cu d 25% and Cl p 20%) | 0.2536, 0.2215, 0.0800 | 0.0731 | 0.0639 | 0.0231 | allowed |
| 1.246 | V4 (Cu d 86%) | C1 (Te p 45%, Cu d 25% and Cl p 20%) | 0.3866, 0.0665, 0.0715 | 0.1264 | 0.0217 | 0.0234 | allowed |
| 1.272 | V5 (Cu d 87%) | C1 (Te p 45%, Cu d 25% and Cl p 20%) | 0.4546, 0.0064, 0.0002 | 0.1518 | 0.0021 | 0.0001 | allowed |
| 1.319 | V6 (Cu d 86% and Cl p 10%) | C1 (Te p 45%, Cu d 25% and Cl p 20%) | 0.5715, 0.0008, 0.0385 | 0.1979 | 0.0003 | 0.0133 | allowed |
| 1.379 | V7 (Cu d 85%) | C1 (Te p 45%, Cu d 25% and Cl p 20%) | 0.3227, 0.0540, 0.0030 | 0.1168 | 0.0196 | 0.0011 | allowed |
| 1.401 | V8 (Cu d 89%) | C1 (Te p 45%, Cu d 25% and Cl p 20%) | 0.0953, 0.0074, 0.0004 | 0.0351 | 0.0027 | 0.0001 | weak |
| 1.451 | V9 (Cu d 86%) | C1 (Te p 45%, Cu d 25% and Cl p 20%) | 0.0146, 0.0789, 0.0021 | 0.0056 | 0.0300 | 0.0008 | weak |
| 1.487 | V10 (Cu d 86% and Cl p 10%) | C1 (Te p 45%, Cu d 25% and Cl p 20%) | 0.0663, 0.0280, 0.0016 | 0.0259 | 0.0109 | 0.0006 | weak |
| 1.531 | V1 (Cu d 84% and Cl p 12%) | C2 (Te p 51%, Cl p 25% and Cu d 16%) | 0.0281, 0.0074, 0.0262 | 0.0113 | 0.0030 | 0.0106 | weak |
| 1.572 | V2 (Cu d 86% and Cl p 10%) | C2 (Te p 51%, Cl p 25% and Cu d 16%) | 0.1294, 0.1156, 0.0755 | 0.0534 | 0.0477 | 0.0311 | allowed |

At Γ:

| ΔE (eV) | From | To | r² along x, y, z (Å²) | f along x | f along y | f along z | Kind |
| --- | --- | --- | --- | --- | --- | --- | --- |
| 1.393 | V1 (Cu d 85% and Cl p 11%) | C1 (Te p 42%, Cu d 27% and Cl p 26%) | 0.0515, 0.0157, 0.0056 | 0.0188 | 0.0057 | 0.0021 | weak |
| 1.452 | V2 (Cu d 82% and Cl p 11%) | C1 (Te p 42%, Cu d 27% and Cl p 26%) | 0.0046, 0.0005, 0.0019 | 0.0018 | 0.0002 | 0.0007 | weak |
| 1.517 | V3 (Cu d 84% and Cl p 11%) | C1 (Te p 42%, Cu d 27% and Cl p 26%) | 0.0398, 0.2035, 0.0159 | 0.0159 | 0.0810 | 0.0063 | allowed |
| 1.582 | V4 (Cu d 83% and Cl p 10%) | C1 (Te p 42%, Cu d 27% and Cl p 26%) | 0.0328, 0.0301, 0.0745 | 0.0136 | 0.0125 | 0.0309 | weak |
| 1.590 | V1 (Cu d 85% and Cl p 11%) | C2 (Te p 50%, Cl p 28% and Cu d 16%) | 0.0026, 0.0252, 0.0139 | 0.0011 | 0.0105 | 0.0058 | weak |
| 1.649 | V2 (Cu d 82% and Cl p 11%) | C2 (Te p 50%, Cl p 28% and Cu d 16%) | 0.0001, 0.0043, 0.0010 | 0.0000 | 0.0019 | 0.0004 | weak |
| 1.649 | V5 (Cu d 85%) | C1 (Te p 42%, Cu d 27% and Cl p 26%) | 0.0623, 0.0541, 0.0000 | 0.0270 | 0.0234 | 0.0000 | weak |
| 1.715 | V3 (Cu d 84% and Cl p 11%) | C2 (Te p 50%, Cl p 28% and Cu d 16%) | 0.0904, 0.0053, 0.0593 | 0.0407 | 0.0024 | 0.0267 | weak |
| 1.738 | V6 (Cu d 84% and Cl p 10%) | C1 (Te p 42%, Cu d 27% and Cl p 26%) | 0.0018, 0.0016, 0.0068 | 0.0008 | 0.0007 | 0.0031 | weak |
| 1.755 | V7 (Cu d 90%) | C1 (Te p 42%, Cu d 27% and Cl p 26%) | 0.0996, 0.0372, 0.0254 | 0.0459 | 0.0171 | 0.0117 | weak |
| 1.778 | V1 (Cu d 85% and Cl p 11%) | C3 (Te p 52%, Cl p 27% and Cu d 17%) | 0.0099, 0.0193, 0.0022 | 0.0046 | 0.0090 | 0.0010 | weak |
| 1.780 | V4 (Cu d 83% and Cl p 10%) | C2 (Te p 50%, Cl p 28% and Cu d 16%) | 0.0063, 0.0065, 0.0649 | 0.0029 | 0.0030 | 0.0303 | weak |

The lowest transition, at (0.5, 0.333, 0.333), goes from Cu d 84% and Cl p 12% to Te p 45%, Cu d 24% and Cl p 21%. It is weak, with f = 0.027 along x. The lowest allowed one at the points listed lies 0.101 eV higher, at (-0.5, -0.5, 0).

#### The spectrum

These are rows of VASP's imaginary part, every 0.1 eV and then every 0.5, on the 4×3×3 mesh, from just under the gap, before any shift.

```
  frequency dependent IMAGINARY DIELECTRIC FUNCTION (independent particle, no local field effects) density-density
     E(ev)      X         Y         Z        XY        YZ        ZX
    0.700000    0.000000    0.000000    0.000000    0.000000    0.000000    0.000000
    0.800000    0.000000    0.000000    0.000000    0.000000    0.000000    0.000000
    0.900000    0.000000    0.000000    0.000000    0.000000    0.000000    0.000000
    1.000000    0.025223    0.004022    0.006195    0.007977    0.002949    0.008082
    1.100000    0.584656    0.167059    0.157259   -0.073682   -0.058359    0.221223
    1.200000    2.307245    1.121431    0.298701   -0.883567   -0.348841    0.456855
    1.300000    3.402960    1.868560    0.446614   -0.349460   -0.564590    0.133372
    1.400000    5.799522    3.517835    0.731378    0.609291   -1.133532   -0.267197
    1.500000    4.949347    1.961925    0.892166    1.505945   -0.390911   -0.611867
    1.600000    3.814363    1.707031    1.021805    0.490250   -0.119978    0.057496
    1.700000    3.231126    2.342548    0.897845   -0.225212   -0.250641    0.446763
    1.800000    3.543933    3.223175    1.576061   -0.430426   -0.661167    0.245658
    1.900000    2.928236    3.174280    1.855432    0.143079   -0.115824    0.233862
    2.000000    3.600355    3.481490    1.728877    0.121108    0.514216    0.191061
    2.100000    3.507250    1.609388    1.817871    0.306067    0.291380    0.084558
    2.200000    3.057265    1.715352    1.585530    0.450528    0.367891    0.407570
    2.300000    2.596628    2.078700    1.415912    0.241732   -0.027580    0.484221
    2.400000    3.086683    2.515651    1.771308    0.080856    0.129630    0.600430
    2.500000    2.914505    2.389850    2.247824   -0.029800    0.468405    0.609527
    2.600000    3.076557    2.984733    2.616333   -0.525238    0.252042    0.552422
    2.700000    2.264918    2.794958    3.087073   -0.282361   -0.643211   -0.021505
    2.800000    1.438202    2.135490    1.955187   -0.074944   -0.017266    0.061695
    2.900000    0.995957    1.742975    1.063027   -0.219936    0.375811    0.089772
    3.000000    0.970097    1.576996    1.748074   -0.325092    0.551377   -0.298035
    3.100000    1.368329    1.464077    2.703472    0.037615    0.369638   -0.750645
    3.200000    0.791221    1.145876    1.605491   -0.083905    0.264546   -0.125593
    3.300000    0.939631    0.795529    1.826980   -0.094883    0.375376   -0.132310
    3.400000    1.066355    0.668787    1.629427    0.013734    0.136727    0.230126
    3.500000    0.433056    0.476551    0.766110   -0.117939    0.096529   -0.119657
    3.600000    0.362289    0.560027    0.385524    0.049408    0.159126   -0.124441
    3.700000    0.447532    0.823182    0.367197    0.019451    0.147071   -0.157295
    3.800000    0.894337    1.014343    0.611623   -0.219110   -0.115479   -0.112663
    3.900000    1.458303    1.217392    1.250366   -0.497824   -0.128645   -0.043493
    4.000000    1.577670    1.478128    1.497605   -0.309980   -0.092420    0.043599
    4.100000    1.861750    2.099754    1.784197   -0.340278    0.593858   -0.345038
    4.200000    3.587340    2.806657    2.695574   -0.595916    0.414381    0.284647
    4.300000    3.341241    3.281909    3.102317   -0.710037   -0.124187    0.141369
    4.400000    3.344001    4.392856    3.863207   -1.054262   -0.759493    0.530064
    4.500000    3.642925    5.015489    3.819573   -1.172267   -1.034340    0.544746
    4.600000    3.592195    4.394273    3.510558   -0.766235   -0.902703    0.898058
    4.700000    3.130915    3.761140    3.472465   -0.366214   -0.337283    0.443122
    4.800000    2.995451    3.070050    2.661203   -0.621801   -0.532599    0.869640
    4.900000    3.538890    2.823762    2.579438   -0.358346   -0.510324    0.955632
    5.000000    2.857523    3.684120    2.322588   -0.350280   -1.243012    0.933496
    5.100000    4.583736    4.512350    2.785202   -0.163070   -1.519772    1.157624
    5.200000    3.332952    3.700742    2.725646    0.049715   -1.462209    0.688814
    5.300000    2.704620    3.516973    2.201244   -0.043128   -1.564563    0.826734
    5.400000    2.585269    4.444264    2.302995    0.096894   -1.681285    0.895584
    5.500000    1.955109    2.725071    1.809582   -0.104963   -0.935140    0.747889
    5.600000    2.023208    3.046905    1.927057    0.188477   -0.521190    0.521490
    5.700000    2.335152    2.523821    1.671306    0.378412   -0.447876    0.326429
    5.800000    2.657157    2.522443    1.726444    0.353913   -0.261428    0.467732
    5.900000    2.729421    2.488250    1.707563    0.388910   -0.247751    0.455894
    6.000000    2.693420    2.167844    1.602100    0.389895   -0.241657    0.138088
    6.100000    2.368289    2.423079    1.794833    0.265340   -0.179045    0.284187
    6.200000    2.513469    2.700978    2.072268    0.300543   -0.160904    0.259835
    6.300000    2.488385    2.334996    1.730122    0.346955   -0.036206    0.247187
    6.400000    2.464724    2.476649    1.941651    0.291166   -0.205509    0.088753
    6.500000    2.650261    2.329599    2.099588    0.305271   -0.258948    0.012091
    6.600000    2.544949    2.209961    2.131921    0.109881   -0.252762    0.067144
    6.700000    2.724754    2.464973    2.229586    0.146863   -0.215306    0.149509
    6.800000    3.013606    3.069935    2.485465    0.294677   -0.159930   -0.158279
    6.900000    2.799881    2.365741    2.129592    0.181879   -0.149634    0.079141
    7.000000    2.596543    2.330148    2.281988    0.111216    0.024574    0.064000
    7.100000    2.741580    2.449229    2.294971    0.189409   -0.055097   -0.074114
    7.200000    2.614222    2.525200    2.533672   -0.004832   -0.042548    0.007333
    7.300000    3.211679    2.648061    2.657553    0.109714   -0.005500   -0.052759
    7.400000    2.863287    2.712593    2.624739   -0.020586    0.149363   -0.245693
    7.500000    2.824898    2.774838    2.940097    0.134970    0.175286    0.089550
    7.600000    2.844395    2.662908    3.294767    0.128470    0.210947   -0.192218
    7.700000    3.419398    3.079360    2.994423    0.161147    0.218402   -0.217882
    7.800000    3.191216    2.777827    3.075706   -0.077155    0.359205   -0.282639
    7.900000    3.316087    2.602976    3.072086    0.169422    0.224004   -0.139970
    8.000000    3.070359    2.874548    3.370126   -0.120660    0.479260   -0.328729
    8.100000    3.257753    2.719799    3.543223   -0.130301    0.365491   -0.201330
    8.200000    3.107047    2.719680    3.655553    0.153988    0.290167   -0.240241
    8.300000    3.207942    2.875302    3.623152    0.046262    0.435985   -0.435059
    8.400000    3.194794    3.006812    3.645882   -0.080715    0.454007   -0.670537
    8.500000    3.172535    3.065053    3.612116   -0.068661    0.472610   -0.220298
    8.600000    3.282178    3.200381    3.649632   -0.057335    0.406774   -0.286900
    8.700000    3.127260    3.042344    3.670298   -0.035548    0.180995   -0.124570
    8.800000    2.972767    3.215210    3.522499   -0.000767    0.300360   -0.092270
    8.900000    3.447322    3.427849    4.262478   -0.078541    0.450907   -0.414631
    9.000000    3.725942    3.402275    3.963203   -0.061502    0.087198   -0.313814
    9.100000    3.880267    3.725533    4.031898    0.115198    0.075248   -0.326699
    9.200000    3.831271    3.905480    4.029176    0.198265   -0.231755   -0.170701
    9.300000    3.527778    3.600133    3.630846    0.250792   -0.131105   -0.203943
    9.400000    3.961038    3.680503    3.752252    0.229637   -0.259792    0.225128
    9.500000    4.164578    3.767332    3.777549    0.221875   -0.271594    0.120283
    9.600000    3.661320    3.532724    3.979811    0.084491    0.034659    0.233490
    9.700000    3.753931    3.736958    4.166776   -0.023684   -0.126019    0.082475
    9.800000    3.539860    3.586315    3.878558   -0.067789   -0.140578    0.121649
    9.900000    3.635795    3.840288    3.658058    0.164433   -0.172303    0.045385
   10.000000    3.965177    3.855604    3.743812   -0.053759    0.033316    0.173576
   10.100000    4.019717    3.847889    4.270913   -0.097192   -0.097319    0.169875
   10.200000    3.690420    3.765352    4.086726    0.118489    0.065090    0.107836
   10.300000    3.933896    3.854340    3.934145    0.083690   -0.279862    0.020906
   10.400000    3.801776    3.730059    3.527480   -0.023022    0.017142    0.097895
   10.500000    3.449667    3.442337    3.592455    0.033343   -0.083980    0.106389
   10.600000    3.584043    3.584208    3.549384   -0.110489    0.046679    0.153674
   10.700000    3.461272    3.338993    3.511329   -0.056269   -0.149109    0.067955
   10.800000    4.023278    3.643108    3.509619   -0.038965   -0.068160   -0.043835
   10.900000    3.735505    3.702705    3.436834    0.147490    0.090652    0.073168
   11.000000    3.675349    3.717934    3.329139    0.274207    0.119310    0.133009
   11.500000    3.211063    3.190090    3.121154    0.032283    0.203057    0.060750
   12.000000    3.115040    3.345612    3.080924    0.008916   -0.063247   -0.043303
   12.500000    2.809028    3.066874    3.009754    0.023501    0.055617    0.120426
   13.000000    2.391508    2.537906    2.437330   -0.041253    0.078495    0.067117
   13.500000    2.446551    2.258942    2.307146   -0.004275   -0.028635    0.033725
   14.000000    2.177693    1.858840    2.082679   -0.060856   -0.029356   -0.071014
   14.500000    1.844916    1.632782    1.802391    0.025456    0.020907   -0.083154
   15.000000    1.568469    1.367481    1.667296    0.007022    0.054494   -0.075884
   15.500000    1.378006    1.310210    1.451484    0.072342   -0.013898   -0.116309
   16.000000    1.150835    1.158087    1.387723   -0.039350    0.058696   -0.053975
   16.500000    1.031121    1.123237    1.278889   -0.038713    0.056271   -0.087671
   17.000000    0.899174    0.957926    1.101303   -0.022852    0.067302   -0.049623
   17.500000    0.841793    0.854614    0.918094   -0.045202    0.017197   -0.038774
   18.000000    0.828511    0.860522    0.876165   -0.005067    0.029846   -0.037434
   18.500000    0.744561    0.844876    0.791123   -0.005732    0.012910    0.002024
   19.000000    0.632041    0.697566    0.709260    0.004503    0.015980    0.008876
   19.500000    0.610226    0.650251    0.625373   -0.025967    0.010205   -0.002565
   20.000000    0.552057    0.579777    0.547619    0.000859   -0.007694    0.019567
   20.500000    0.500331    0.541786    0.491545   -0.004195   -0.015306    0.013728
   21.000000    0.472208    0.496954    0.481737    0.021745    0.000654    0.012677
   21.500000    0.441541    0.464924    0.415663    0.001725    0.011276    0.005978
   22.000000    0.395947    0.417103    0.397238    0.007517    0.005921   -0.002399
   22.500000    0.374959    0.381440    0.363770    0.002740    0.002076   -0.000857
   23.000000    0.327414    0.323322    0.327986    0.000840    0.011550   -0.003117
   23.500000    0.298985    0.275263    0.273823    0.007007    0.008127    0.000032
   24.000000    0.252173    0.259081    0.260457    0.003356    0.002082   -0.007079
```

Every transition under 30 eV was moved up by the 0.988 eV that brings the gap to HSE06's, with its dipole kept, and ε₁ was found again. That takes the mean static permittivity from 5.39 to 4.53, with principal values from 4.05 to 4.94.

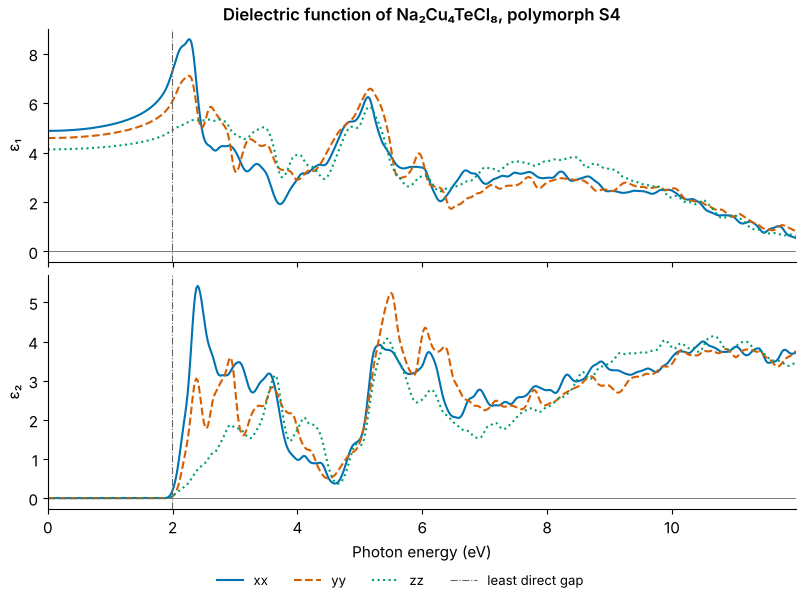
The real (top) and imaginary (bottom) diagonal parts of the dielectric tensor from independent transitions in r²SCAN+rVV10, moved up by 0.99 eV to HSE06's gap, smoothed by 0.05 eV.

The table gives the tensor that results, in the axes above, each value as a mean over 0.02 eV. The complex index is n + ik = √ε, the absorption coefficient is α = 4πk/λ, and the reflectance face on is |(√ε − 1)/(√ε + 1)|². In the table n, k and α are those of the mean of the tensor's diagonal, and R is the mean over its three principal polarisations.

| Energy (eV) | ε₁ xx | ε₁ yy | ε₁ zz | ε₁ xy | ε₁ xz | ε₁ yz | ε₂ xx | ε₂ yy | ε₂ zz | ε₂ xy | ε₂ xz | ε₂ yz | n | k | α (1/µm) | R (%) |
| --- | --- | --- | --- | --- | --- | --- | --- | --- | --- | --- | --- | --- | --- | --- | --- | --- |
| 0.0 | 4.88 | 4.59 | 4.13 | -0.05 | 0.17 | -0.16 | 0.00 | 0.00 | 0.00 | 0.00 | 0.00 | 0.00 | 2.129 | 0.000 | 0.00 | 13.0 |
| 0.5 | 4.93 | 4.63 | 4.16 | -0.05 | 0.18 | -0.16 | 0.00 | 0.00 | 0.00 | 0.00 | 0.00 | 0.00 | 2.138 | 0.000 | 0.00 | 13.1 |
| 1.0 | 5.12 | 4.77 | 4.24 | -0.06 | 0.19 | -0.17 | 0.00 | 0.00 | 0.00 | 0.00 | 0.00 | 0.00 | 2.171 | 0.000 | 0.00 | 13.6 |
| 1.1 | 5.18 | 4.81 | 4.27 | -0.06 | 0.19 | -0.18 | 0.00 | 0.00 | 0.00 | 0.00 | 0.00 | 0.00 | 2.181 | 0.000 | 0.00 | 13.7 |
| 1.2 | 5.26 | 4.86 | 4.30 | -0.06 | 0.20 | -0.19 | 0.00 | 0.00 | 0.00 | 0.00 | 0.00 | 0.00 | 2.193 | 0.000 | 0.00 | 13.9 |
| 1.3 | 5.34 | 4.92 | 4.34 | -0.06 | 0.20 | -0.19 | 0.00 | 0.00 | 0.00 | 0.00 | 0.00 | 0.00 | 2.206 | 0.000 | 0.00 | 14.1 |
| 1.4 | 5.45 | 4.99 | 4.38 | -0.06 | 0.21 | -0.20 | 0.00 | 0.00 | 0.00 | 0.00 | 0.00 | 0.00 | 2.223 | 0.000 | 0.00 | 14.3 |
| 1.5 | 5.57 | 5.08 | 4.43 | -0.06 | 0.22 | -0.21 | 0.00 | 0.00 | 0.00 | 0.00 | 0.00 | 0.00 | 2.242 | 0.000 | 0.00 | 14.6 |
| 1.6 | 5.73 | 5.18 | 4.48 | -0.07 | 0.23 | -0.23 | 0.00 | 0.00 | 0.00 | 0.00 | 0.00 | 0.00 | 2.265 | 0.000 | 0.00 | 14.9 |
| 1.7 | 5.92 | 5.31 | 4.55 | -0.07 | 0.24 | -0.25 | 0.00 | 0.00 | 0.00 | 0.00 | 0.00 | 0.00 | 2.294 | 0.000 | 0.00 | 15.3 |
| 1.8 | 6.19 | 5.47 | 4.63 | -0.08 | 0.26 | -0.27 | 0.00 | 0.00 | 0.00 | 0.00 | 0.00 | 0.00 | 2.330 | 0.000 | 0.00 | 15.9 |
| 1.9 | 6.57 | 5.69 | 4.74 | -0.10 | 0.30 | -0.31 | 0.00 | 0.00 | 0.00 | 0.00 | 0.00 | 0.00 | 2.381 | 0.000 | 0.00 | 16.6 |
| 2.0 | 7.34 | 6.07 | 4.94 | -0.13 | 0.43 | -0.39 | 0.13 | 0.02 | 0.03 | 0.03 | 0.05 | 0.01 | 2.473 | 0.012 | 0.25 | 17.8 |
| 2.1 | 8.23 | 6.70 | 5.06 | -0.45 | 0.38 | -0.56 | 0.87 | 0.29 | 0.18 | -0.21 | 0.26 | -0.10 | 2.583 | 0.087 | 1.85 | 19.2 |
| 2.2 | 8.04 | 6.95 | 5.15 | 0.12 | 0.11 | -0.57 | 2.23 | 1.16 | 0.31 | -0.89 | 0.45 | -0.36 | 2.601 | 0.237 | 5.27 | 20.0 |
| 2.3 | 8.92 | 7.32 | 5.31 | 0.97 | -0.19 | -0.62 | 3.71 | 2.08 | 0.46 | -0.27 | 0.08 | -0.62 | 2.708 | 0.385 | 8.97 | 21.7 |
| 2.4 | 5.96 | 5.36 | 5.30 | 0.82 | 0.01 | 0.15 | 5.60 | 3.59 | 0.76 | 0.63 | -0.25 | -1.14 | 2.449 | 0.677 | 16.48 | 21.4 |
| 2.5 | 4.26 | 4.88 | 5.27 | -0.37 | 0.61 | 0.37 | 4.64 | 1.72 | 0.87 | 1.41 | -0.54 | -0.32 | 2.256 | 0.534 | 13.53 | 18.8 |
| 2.6 | 4.34 | 6.29 | 5.43 | -1.09 | 1.01 | -0.14 | 3.68 | 1.91 | 1.07 | 0.40 | 0.17 | -0.21 | 2.361 | 0.470 | 12.40 | 18.8 |
| 2.7 | 3.85 | 5.53 | 5.34 | -0.65 | 0.46 | 0.15 | 3.06 | 2.41 | 0.92 | -0.27 | 0.46 | -0.30 | 2.264 | 0.470 | 12.87 | 17.2 |
| 2.8 | 4.25 | 5.09 | 5.21 | -0.22 | 0.40 | 0.50 | 3.20 | 3.06 | 1.41 | -0.58 | 0.37 | -0.59 | 2.272 | 0.563 | 15.97 | 18.0 |
| 2.9 | 4.41 | 5.27 | 5.16 | 0.20 | 0.02 | 0.83 | 3.00 | 3.56 | 1.98 | 0.08 | 0.23 | 0.04 | 2.308 | 0.617 | 18.13 | 18.5 |
| 3.0 | 4.06 | 2.66 | 4.75 | 0.20 | 0.22 | 0.31 | 3.47 | 2.91 | 1.66 | 0.18 | 0.23 | 0.51 | 2.061 | 0.650 | 19.76 | 16.3 |
| 3.1 | 3.54 | 3.82 | 4.55 | 0.01 | 0.22 | 0.02 | 3.59 | 1.58 | 1.77 | 0.36 | 0.07 | 0.26 | 2.069 | 0.559 | 17.55 | 15.4 |
| 3.2 | 3.10 | 4.67 | 4.53 | -0.26 | 0.36 | -0.01 | 2.93 | 1.83 | 1.57 | 0.47 | 0.40 | 0.35 | 2.087 | 0.505 | 16.39 | 15.2 |
| 3.3 | 3.47 | 4.46 | 4.94 | -0.56 | 0.25 | -0.10 | 2.67 | 2.26 | 1.57 | 0.18 | 0.52 | -0.05 | 2.133 | 0.508 | 17.00 | 15.7 |
| 3.4 | 3.45 | 4.18 | 4.90 | -0.52 | 0.14 | 0.32 | 3.15 | 2.51 | 1.85 | 0.08 | 0.65 | 0.16 | 2.126 | 0.589 | 20.30 | 16.3 |
| 3.5 | 3.35 | 4.44 | 5.11 | -0.71 | -0.03 | 0.10 | 3.07 | 2.25 | 2.35 | -0.11 | 0.69 | 0.50 | 2.157 | 0.593 | 21.03 | 16.6 |
| 3.6 | 2.45 | 3.82 | 4.59 | -0.44 | -0.39 | -0.53 | 3.00 | 2.98 | 2.82 | -0.57 | 0.48 | 0.16 | 2.035 | 0.721 | 26.29 | 16.8 |
| 3.7 | 1.85 | 3.25 | 2.89 | -0.02 | -0.64 | 0.08 | 2.30 | 2.77 | 2.98 | -0.24 | -0.10 | -0.57 | 1.795 | 0.747 | 28.01 | 14.5 |
| 3.8 | 2.12 | 3.47 | 2.99 | -0.17 | -0.18 | 0.28 | 1.34 | 2.33 | 1.73 | -0.12 | 0.07 | 0.05 | 1.767 | 0.510 | 19.64 | 10.6 |
| 3.9 | 2.66 | 3.61 | 3.86 | -0.17 | -0.36 | 0.26 | 1.09 | 2.22 | 1.26 | -0.31 | 0.00 | 0.56 | 1.882 | 0.405 | 16.01 | 11.1 |
| 4.0 | 2.89 | 2.85 | 3.78 | 0.02 | -0.23 | -0.24 | 0.92 | 1.64 | 1.70 | -0.30 | -0.28 | 0.58 | 1.824 | 0.389 | 15.79 | 10.4 |
| 4.1 | 3.22 | 3.09 | 3.73 | -0.20 | -0.04 | -0.53 | 1.34 | 1.37 | 2.50 | -0.06 | -0.74 | 0.28 | 1.887 | 0.460 | 19.12 | 11.8 |
| 4.2 | 3.29 | 3.52 | 3.67 | -0.06 | 0.34 | -0.01 | 0.86 | 1.27 | 1.78 | -0.09 | -0.15 | 0.41 | 1.900 | 0.343 | 14.59 | 11.0 |
| 4.3 | 3.44 | 3.31 | 3.27 | -0.05 | 0.38 | -0.62 | 0.91 | 0.80 | 1.89 | -0.07 | -0.08 | 0.37 | 1.856 | 0.323 | 14.06 | 10.5 |
| 4.4 | 3.51 | 3.63 | 2.93 | -0.18 | 0.09 | -0.62 | 1.13 | 0.59 | 1.67 | -0.04 | 0.20 | 0.08 | 1.857 | 0.304 | 13.57 | 10.3 |
| 4.5 | 3.68 | 4.17 | 3.10 | -0.13 | 0.07 | -0.46 | 0.43 | 0.49 | 0.72 | -0.09 | -0.15 | 0.12 | 1.915 | 0.143 | 6.51 | 10.1 |
| 4.6 | 4.18 | 4.60 | 3.66 | -0.24 | 0.24 | -0.57 | 0.34 | 0.56 | 0.36 | 0.04 | -0.13 | 0.15 | 2.039 | 0.102 | 4.77 | 11.7 |
| 4.7 | 4.83 | 4.96 | 4.35 | -0.42 | 0.29 | -0.69 | 0.49 | 0.84 | 0.38 | 0.01 | -0.16 | 0.12 | 2.175 | 0.131 | 6.24 | 13.8 |
| 4.8 | 5.26 | 5.20 | 4.99 | -0.56 | 0.42 | -0.67 | 0.97 | 1.03 | 0.68 | -0.25 | -0.09 | -0.15 | 2.277 | 0.196 | 9.55 | 15.4 |
| 4.9 | 5.18 | 5.34 | 5.11 | -0.27 | 0.43 | -0.49 | 1.46 | 1.19 | 1.41 | -0.49 | -0.12 | -0.09 | 2.301 | 0.294 | 14.60 | 16.2 |
| 5.0 | 5.44 | 5.87 | 4.85 | -0.18 | 0.58 | -0.48 | 1.50 | 1.39 | 1.35 | -0.21 | 0.08 | -0.10 | 2.341 | 0.302 | 15.31 | 16.7 |
| 5.1 | 6.42 | 6.44 | 5.83 | -0.52 | 0.51 | -0.37 | 2.11 | 2.14 | 1.80 | -0.31 | -0.31 | 0.62 | 2.527 | 0.399 | 20.64 | 19.8 |
| 5.2 | 6.12 | 6.93 | 5.95 | -0.83 | 1.23 | -1.79 | 4.34 | 3.64 | 3.11 | -1.00 | 0.98 | -0.52 | 2.615 | 0.707 | 37.26 | 22.3 |
| 5.3 | 5.15 | 6.47 | 5.41 | -0.57 | 1.04 | -1.65 | 4.09 | 4.30 | 3.72 | -0.91 | 0.52 | -0.48 | 2.515 | 0.803 | 43.15 | 22.3 |
| 5.4 | 4.40 | 5.66 | 4.63 | -0.27 | 0.50 | -0.91 | 3.51 | 4.65 | 4.04 | -1.19 | 0.50 | -0.71 | 2.373 | 0.857 | 46.88 | 21.3 |
| 5.5 | 3.95 | 4.81 | 3.56 | 0.64 | 0.53 | -1.12 | 3.60 | 5.36 | 3.77 | -0.92 | 0.49 | -1.24 | 2.237 | 0.949 | 52.89 | 21.1 |
| 5.6 | 3.43 | 2.80 | 3.10 | 0.93 | 0.24 | 0.02 | 3.44 | 4.11 | 3.48 | -0.64 | 0.77 | -0.73 | 1.991 | 0.924 | 52.43 | 19.1 |
| 5.7 | 3.36 | 2.96 | 2.68 | 0.41 | 0.48 | -0.48 | 3.13 | 3.68 | 3.26 | -0.37 | 0.53 | -0.43 | 1.937 | 0.867 | 50.09 | 17.5 |
| 5.8 | 3.49 | 3.41 | 2.61 | 0.49 | 0.36 | -0.70 | 3.08 | 3.17 | 2.64 | -0.62 | 0.89 | -0.60 | 1.938 | 0.765 | 44.97 | 15.9 |
| 5.9 | 3.28 | 3.98 | 2.84 | 0.39 | 0.32 | -1.16 | 2.97 | 2.81 | 2.30 | -0.35 | 0.78 | -0.63 | 1.959 | 0.686 | 41.05 | 14.9 |
| 6.0 | 3.28 | 3.97 | 3.02 | 0.67 | 0.00 | -0.78 | 2.93 | 4.02 | 2.39 | -0.35 | 1.00 | -1.43 | 2.007 | 0.776 | 47.22 | 16.2 |
| 6.1 | 2.71 | 2.37 | 3.01 | 0.64 | -0.44 | -0.03 | 3.92 | 3.89 | 2.74 | -0.25 | 0.81 | -1.31 | 1.888 | 0.931 | 57.54 | 18.2 |
| 6.2 | 2.40 | 2.61 | 2.51 | 0.64 | -0.07 | -0.01 | 3.44 | 3.68 | 2.63 | 0.08 | 0.73 | -1.48 | 1.818 | 0.894 | 56.16 | 16.6 |
| 6.3 | 1.94 | 2.82 | 2.36 | 0.72 | -0.42 | 0.35 | 2.62 | 3.62 | 2.19 | -0.03 | 0.79 | -1.55 | 1.739 | 0.808 | 51.58 | 15.4 |
| 6.4 | 2.25 | 2.02 | 2.61 | 0.34 | -0.31 | 0.72 | 2.34 | 4.29 | 2.28 | -0.09 | 0.90 | -1.67 | 1.739 | 0.854 | 55.40 | 16.5 |
| 6.5 | 2.82 | 2.02 | 2.72 | 0.63 | -0.52 | 0.98 | 2.07 | 2.92 | 1.97 | -0.13 | 0.81 | -1.00 | 1.724 | 0.672 | 44.29 | 15.0 |
| 6.6 | 3.02 | 1.83 | 2.69 | 0.69 | -0.75 | 1.11 | 1.97 | 2.74 | 1.83 | 0.16 | 0.42 | -0.43 | 1.709 | 0.638 | 42.69 | 14.6 |
| 6.7 | 3.43 | 2.17 | 2.87 | 0.67 | -0.35 | 0.90 | 2.40 | 2.48 | 1.66 | 0.45 | 0.36 | -0.38 | 1.788 | 0.610 | 41.45 | 13.6 |
| 6.8 | 3.05 | 2.04 | 2.71 | 0.37 | -0.54 | 0.68 | 2.50 | 2.33 | 1.56 | 0.35 | 0.41 | -0.24 | 1.726 | 0.616 | 42.48 | 12.7 |
| 6.9 | 3.18 | 2.33 | 3.06 | 0.33 | -0.57 | 0.59 | 2.95 | 2.52 | 1.63 | 0.44 | 0.42 | -0.24 | 1.813 | 0.653 | 45.70 | 13.9 |
| 7.0 | 2.73 | 2.57 | 3.65 | 0.18 | -0.38 | 0.56 | 2.61 | 2.21 | 1.76 | 0.37 | 0.22 | -0.25 | 1.828 | 0.600 | 42.58 | 13.1 |
| 7.1 | 2.86 | 2.65 | 3.32 | 0.21 | -0.46 | 0.56 | 2.27 | 2.28 | 1.67 | 0.30 | 0.30 | -0.20 | 1.809 | 0.573 | 41.20 | 12.5 |
| 7.2 | 2.84 | 2.47 | 3.12 | 0.15 | -0.55 | 0.55 | 2.36 | 2.59 | 1.96 | 0.28 | 0.19 | -0.11 | 1.795 | 0.642 | 46.85 | 13.2 |
| 7.3 | 3.11 | 2.61 | 3.39 | 0.10 | -0.55 | 0.37 | 2.54 | 2.33 | 1.74 | 0.32 | 0.23 | -0.09 | 1.842 | 0.597 | 44.20 | 13.1 |
| 7.4 | 2.92 | 2.63 | 3.54 | -0.01 | -0.53 | 0.35 | 2.40 | 2.49 | 1.94 | 0.29 | 0.07 | -0.23 | 1.847 | 0.616 | 46.19 | 13.3 |
| 7.5 | 3.26 | 2.71 | 3.67 | 0.01 | -0.48 | 0.30 | 2.71 | 2.36 | 2.08 | 0.29 | -0.01 | -0.29 | 1.899 | 0.627 | 47.69 | 13.9 |
| 7.6 | 3.20 | 2.81 | 3.68 | 0.08 | -0.42 | 0.41 | 2.65 | 2.27 | 2.28 | 0.15 | 0.07 | -0.32 | 1.904 | 0.631 | 48.58 | 14.0 |
| 7.7 | 3.25 | 3.09 | 3.58 | 0.12 | -0.55 | 0.59 | 2.72 | 2.49 | 2.24 | 0.18 | 0.11 | -0.17 | 1.929 | 0.643 | 50.19 | 14.5 |
| 7.8 | 3.09 | 2.71 | 3.36 | -0.05 | -0.43 | 0.49 | 3.04 | 3.07 | 2.40 | 0.27 | -0.19 | -0.18 | 1.901 | 0.746 | 58.98 | 15.5 |
| 7.9 | 2.99 | 2.54 | 3.67 | -0.07 | -0.36 | 0.56 | 2.81 | 2.30 | 2.21 | 0.17 | 0.08 | -0.15 | 1.868 | 0.653 | 52.27 | 14.0 |
| 8.0 | 3.02 | 2.82 | 3.64 | -0.08 | -0.47 | 0.57 | 2.65 | 2.37 | 2.32 | 0.10 | 0.05 | 0.02 | 1.892 | 0.647 | 52.45 | 14.1 |
| 8.1 | 2.86 | 2.85 | 3.79 | -0.09 | -0.40 | 0.55 | 2.70 | 2.50 | 2.38 | 0.17 | -0.06 | -0.05 | 1.900 | 0.665 | 54.58 | 14.4 |
| 8.2 | 3.36 | 3.02 | 3.65 | 0.03 | -0.40 | 0.60 | 2.80 | 2.58 | 2.52 | 0.05 | -0.02 | 0.01 | 1.950 | 0.675 | 56.10 | 15.0 |
| 8.3 | 3.20 | 2.99 | 3.77 | -0.08 | -0.43 | 0.54 | 3.33 | 2.69 | 2.66 | 0.11 | -0.05 | 0.03 | 1.965 | 0.737 | 61.97 | 16.0 |
| 8.4 | 2.82 | 2.88 | 3.84 | 0.05 | -0.31 | 0.48 | 2.92 | 2.74 | 2.73 | -0.01 | -0.20 | 0.17 | 1.925 | 0.726 | 61.81 | 15.3 |
| 8.5 | 2.90 | 2.86 | 3.75 | 0.03 | -0.47 | 0.52 | 2.87 | 2.78 | 2.97 | 0.12 | 0.03 | 0.19 | 1.930 | 0.744 | 64.06 | 15.6 |
| 8.6 | 3.04 | 3.04 | 3.33 | 0.08 | -0.46 | 0.40 | 2.87 | 2.89 | 3.30 | 0.13 | -0.20 | 0.11 | 1.935 | 0.780 | 68.03 | 16.1 |
| 8.7 | 3.12 | 2.85 | 3.53 | 0.03 | -0.45 | 0.58 | 3.30 | 3.07 | 2.89 | 0.24 | -0.26 | 0.28 | 1.948 | 0.792 | 69.84 | 16.4 |
| 8.8 | 2.88 | 2.45 | 3.65 | 0.01 | -0.30 | 0.37 | 3.29 | 2.87 | 3.29 | -0.12 | -0.34 | 0.35 | 1.916 | 0.823 | 73.37 | 16.5 |
| 8.9 | 2.51 | 2.59 | 3.43 | -0.18 | -0.25 | 0.40 | 3.51 | 2.97 | 3.37 | 0.15 | -0.19 | 0.35 | 1.896 | 0.866 | 78.14 | 17.1 |
| 9.0 | 2.54 | 2.47 | 3.34 | -0.06 | -0.23 | 0.27 | 3.25 | 2.93 | 3.46 | -0.07 | -0.27 | 0.44 | 1.876 | 0.857 | 78.22 | 16.6 |
| 9.1 | 2.44 | 2.47 | 3.34 | -0.02 | -0.26 | 0.18 | 3.30 | 2.73 | 3.62 | -0.15 | -0.22 | 0.37 | 1.869 | 0.862 | 79.47 | 16.6 |
| 9.2 | 2.33 | 2.78 | 2.97 | 0.11 | -0.33 | 0.18 | 3.20 | 2.75 | 3.75 | 0.19 | -0.29 | 0.28 | 1.857 | 0.870 | 81.11 | 16.6 |
| 9.3 | 2.37 | 2.89 | 3.05 | -0.07 | -0.32 | 0.14 | 3.16 | 3.04 | 3.78 | -0.02 | -0.51 | 0.53 | 1.884 | 0.883 | 83.25 | 17.0 |
| 9.4 | 2.51 | 2.72 | 2.91 | -0.06 | 0.02 | 0.07 | 3.25 | 3.09 | 3.67 | -0.08 | -0.66 | 0.45 | 1.873 | 0.890 | 84.82 | 17.1 |
| 9.5 | 2.46 | 2.58 | 2.74 | 0.07 | 0.07 | -0.08 | 3.24 | 3.03 | 3.64 | -0.05 | -0.25 | 0.51 | 1.843 | 0.896 | 86.27 | 17.0 |
| 9.6 | 2.44 | 2.54 | 2.66 | 0.07 | 0.18 | -0.21 | 3.41 | 3.29 | 3.79 | -0.09 | -0.25 | 0.40 | 1.854 | 0.942 | 91.68 | 17.9 |
| 9.7 | 2.36 | 2.68 | 2.71 | 0.03 | 0.02 | -0.19 | 3.23 | 3.14 | 3.86 | -0.12 | -0.19 | 0.23 | 1.852 | 0.920 | 90.45 | 17.5 |
| 9.8 | 2.64 | 2.70 | 2.79 | 0.08 | -0.15 | -0.15 | 3.22 | 3.30 | 3.72 | 0.03 | -0.21 | 0.25 | 1.880 | 0.908 | 90.15 | 17.5 |
| 9.9 | 2.35 | 2.37 | 2.17 | 0.06 | 0.09 | -0.30 | 3.27 | 3.27 | 4.06 | -0.05 | -0.36 | 0.37 | 1.805 | 0.980 | 98.32 | 18.3 |
| 10.0 | 2.43 | 2.48 | 2.05 | 0.15 | 0.07 | -0.29 | 3.69 | 3.43 | 3.84 | -0.07 | -0.26 | 0.10 | 1.824 | 1.002 | 101.55 | 18.8 |
| 10.1 | 2.27 | 2.48 | 2.29 | 0.22 | 0.17 | -0.45 | 3.95 | 3.85 | 4.13 | 0.14 | -0.32 | -0.05 | 1.866 | 1.065 | 109.07 | 20.3 |
| 10.2 | 2.13 | 2.03 | 1.93 | 0.19 | 0.14 | -0.20 | 3.74 | 3.76 | 3.85 | 0.14 | -0.22 | -0.22 | 1.778 | 1.064 | 109.99 | 19.6 |
| 10.3 | 2.20 | 2.15 | 2.15 | 0.10 | 0.38 | -0.03 | 3.67 | 3.76 | 3.85 | 0.25 | -0.18 | -0.07 | 1.803 | 1.043 | 108.92 | 19.4 |
| 10.4 | 1.95 | 1.95 | 1.81 | -0.08 | 0.23 | -0.10 | 3.85 | 3.60 | 3.70 | 0.20 | 0.16 | -0.22 | 1.743 | 1.065 | 112.31 | 19.5 |
| 10.5 | 1.81 | 2.04 | 2.20 | -0.08 | 0.19 | -0.01 | 4.11 | 3.82 | 3.81 | 0.26 | 0.08 | -0.24 | 1.792 | 1.092 | 116.25 | 20.3 |
| 10.6 | 1.73 | 1.95 | 1.89 | -0.10 | 0.01 | 0.08 | 3.82 | 3.67 | 4.03 | 0.09 | 0.15 | 0.03 | 1.750 | 1.098 | 118.01 | 20.2 |
| 10.7 | 1.57 | 1.65 | 1.62 | -0.05 | 0.14 | -0.14 | 3.80 | 3.69 | 4.15 | -0.04 | 0.08 | -0.15 | 1.705 | 1.138 | 123.37 | 20.8 |
| 10.8 | 1.53 | 1.81 | 1.30 | 0.08 | 0.10 | 0.13 | 3.59 | 3.64 | 3.84 | -0.04 | 0.17 | -0.17 | 1.666 | 1.108 | 121.30 | 20.1 |
| 10.9 | 1.40 | 1.42 | 1.44 | 0.03 | 0.08 | 0.19 | 3.60 | 3.76 | 3.64 | 0.17 | 0.07 | -0.15 | 1.636 | 1.120 | 123.79 | 20.2 |
| 11.0 | 1.39 | 1.23 | 1.37 | -0.03 | 0.11 | 0.05 | 3.81 | 3.51 | 3.61 | -0.03 | 0.13 | 0.04 | 1.614 | 1.129 | 125.84 | 20.4 |
| 11.1 | 1.03 | 1.53 | 1.16 | 0.09 | -0.05 | 0.04 | 3.87 | 3.92 | 4.09 | 0.01 | 0.19 | -0.13 | 1.642 | 1.207 | 135.74 | 22.2 |
| 11.2 | 1.11 | 1.32 | 1.10 | -0.01 | -0.11 | -0.01 | 3.64 | 3.84 | 4.13 | 0.09 | 0.07 | 0.05 | 1.616 | 1.198 | 135.97 | 21.9 |
| 11.3 | 1.18 | 1.16 | 0.91 | -0.05 | 0.06 | 0.12 | 3.93 | 3.90 | 3.88 | 0.12 | 0.05 | -0.25 | 1.603 | 1.218 | 139.53 | 22.4 |
| 11.4 | 1.03 | 1.21 | 1.07 | -0.02 | -0.03 | 0.18 | 4.02 | 3.90 | 3.84 | 0.08 | 0.08 | 0.02 | 1.608 | 1.218 | 140.70 | 22.4 |
| 11.5 | 0.68 | 0.98 | 0.73 | -0.06 | -0.03 | 0.23 | 3.34 | 3.47 | 3.59 | 0.04 | 0.13 | -0.03 | 1.475 | 1.175 | 136.96 | 21.5 |
| 11.6 | 0.92 | 0.81 | 0.70 | -0.06 | -0.05 | -0.05 | 3.51 | 3.48 | 3.45 | -0.09 | 0.12 | -0.02 | 1.481 | 1.175 | 138.13 | 21.4 |
| 11.7 | 1.08 | 0.97 | 0.75 | 0.02 | -0.11 | 0.20 | 3.45 | 3.27 | 3.57 | -0.07 | 0.09 | -0.15 | 1.498 | 1.145 | 135.79 | 20.7 |
| 11.8 | 0.79 | 1.05 | 0.58 | 0.17 | -0.03 | 0.27 | 3.98 | 3.70 | 3.48 | -0.05 | 0.00 | -0.06 | 1.519 | 1.225 | 146.54 | 22.7 |
| 11.9 | 0.59 | 0.88 | 0.70 | 0.12 | -0.05 | 0.24 | 3.62 | 3.63 | 3.33 | 0.14 | 0.08 | 0.05 | 1.470 | 1.199 | 144.65 | 22.1 |
| 12.0 | 0.40 | 0.61 | 0.55 | -0.10 | -0.17 | 0.12 | 3.73 | 3.81 | 3.42 | 0.22 | 0.08 | 0.11 | 1.451 | 1.260 | 153.24 | 23.6 |
| 12.5 | 0.35 | 0.66 | 0.38 | -0.17 | -0.11 | 0.11 | 3.29 | 3.26 | 3.12 | 0.04 | 0.04 | 0.20 | 1.364 | 1.181 | 149.62 | 22.0 |
| 13.0 | -0.12 | 0.11 | 0.34 | -0.11 | -0.11 | 0.08 | 3.00 | 3.27 | 3.04 | -0.02 | -0.03 | -0.06 | 1.268 | 1.224 | 161.33 | 23.7 |
| 13.5 | -0.12 | -0.22 | -0.03 | -0.09 | 0.02 | -0.05 | 2.79 | 3.05 | 2.95 | -0.02 | 0.09 | 0.04 | 1.186 | 1.236 | 169.06 | 24.8 |
| 14.0 | 0.04 | -0.33 | -0.21 | 0.12 | -0.02 | -0.04 | 2.51 | 2.63 | 2.52 | 0.00 | 0.06 | 0.06 | 1.093 | 1.166 | 165.50 | 23.9 |
| 14.5 | -0.52 | -0.49 | -0.28 | -0.01 | -0.15 | -0.05 | 2.44 | 2.23 | 2.33 | 0.02 | 0.00 | -0.01 | 0.986 | 1.184 | 173.97 | 26.3 |
| 15.0 | -0.76 | -0.62 | -0.53 | 0.04 | -0.21 | 0.03 | 2.10 | 1.83 | 2.00 | -0.06 | -0.11 | -0.03 | 0.848 | 1.165 | 177.06 | 29.1 |
| 15.5 | -0.59 | -0.51 | -0.45 | 0.04 | 0.01 | 0.01 | 1.76 | 1.60 | 1.71 | 0.03 | -0.07 | 0.00 | 0.791 | 1.070 | 168.13 | 27.3 |
| 16.0 | -0.55 | -0.48 | -0.36 | 0.01 | -0.03 | 0.04 | 1.57 | 1.35 | 1.67 | 0.02 | -0.07 | 0.06 | 0.754 | 1.016 | 164.69 | 26.8 |
| 16.5 | -0.53 | -0.40 | -0.23 | -0.05 | -0.04 | 0.03 | 1.35 | 1.31 | 1.48 | 0.07 | -0.12 | -0.02 | 0.724 | 0.953 | 159.36 | 25.6 |
| 17.0 | -0.41 | -0.29 | -0.29 | -0.06 | 0.00 | 0.04 | 1.16 | 1.18 | 1.40 | -0.05 | -0.07 | 0.07 | 0.692 | 0.899 | 154.91 | 24.9 |
| 17.5 | -0.35 | -0.31 | -0.36 | 0.02 | 0.05 | -0.01 | 1.02 | 1.11 | 1.25 | -0.02 | -0.07 | 0.04 | 0.646 | 0.870 | 154.36 | 25.5 |
| 18.0 | -0.23 | -0.23 | -0.30 | -0.02 | 0.02 | -0.03 | 0.92 | 0.97 | 1.11 | -0.03 | -0.05 | 0.06 | 0.626 | 0.801 | 146.12 | 23.8 |
| 18.5 | -0.15 | -0.16 | -0.26 | 0.01 | 0.06 | -0.02 | 0.84 | 0.84 | 0.93 | -0.04 | -0.03 | 0.02 | 0.593 | 0.735 | 137.86 | 22.9 |
| 19.0 | -0.19 | -0.12 | -0.18 | 0.01 | 0.05 | -0.02 | 0.82 | 0.86 | 0.87 | -0.01 | -0.04 | 0.03 | 0.593 | 0.717 | 137.99 | 22.3 |
| 19.5 | -0.13 | -0.19 | -0.19 | 0.00 | 0.00 | 0.01 | 0.74 | 0.84 | 0.79 | -0.01 | -0.01 | 0.02 | 0.565 | 0.699 | 138.25 | 23.1 |
| 20.0 | -0.07 | -0.08 | -0.17 | 0.02 | 0.02 | -0.05 | 0.64 | 0.70 | 0.70 | 0.01 | 0.00 | 0.00 | 0.540 | 0.632 | 128.08 | 22.0 |
| 20.5 | -0.03 | -0.04 | -0.11 | 0.02 | 0.02 | -0.02 | 0.60 | 0.64 | 0.62 | -0.02 | -0.01 | 0.00 | 0.530 | 0.582 | 121.02 | 20.9 |
| 21.0 | 0.01 | 0.01 | -0.06 | 0.00 | 0.04 | -0.02 | 0.55 | 0.59 | 0.55 | 0.00 | 0.03 | -0.01 | 0.524 | 0.537 | 114.22 | 19.8 |
| 21.5 | 0.05 | 0.04 | 0.00 | 0.01 | 0.02 | -0.01 | 0.51 | 0.55 | 0.51 | 0.00 | 0.02 | -0.02 | 0.526 | 0.497 | 108.24 | 18.4 |
| 22.0 | 0.09 | 0.04 | 0.03 | 0.00 | 0.01 | 0.02 | 0.47 | 0.48 | 0.47 | 0.01 | 0.02 | 0.01 | 0.517 | 0.460 | 102.50 | 17.7 |
| 22.5 | 0.11 | 0.10 | 0.08 | 0.01 | -0.01 | 0.00 | 0.44 | 0.46 | 0.41 | 0.00 | 0.00 | 0.01 | 0.520 | 0.419 | 95.50 | 16.3 |
| 23.0 | 0.14 | 0.11 | 0.11 | 0.00 | 0.00 | 0.01 | 0.39 | 0.41 | 0.38 | 0.00 | -0.01 | 0.00 | 0.514 | 0.380 | 88.54 | 15.6 |
| 23.5 | 0.14 | 0.16 | 0.15 | 0.00 | 0.01 | 0.00 | 0.37 | 0.38 | 0.36 | 0.00 | 0.00 | 0.00 | 0.522 | 0.354 | 84.35 | 14.5 |
| 24.0 | 0.19 | 0.17 | 0.17 | 0.00 | 0.00 | 0.00 | 0.33 | 0.33 | 0.33 | 0.00 | -0.01 | 0.01 | 0.524 | 0.314 | 76.50 | 13.5 |
| 24.5 | 0.21 | 0.21 | 0.22 | 0.00 | 0.00 | -0.01 | 0.30 | 0.29 | 0.28 | 0.01 | 0.00 | 0.01 | 0.534 | 0.271 | 67.37 | 12.0 |
| 25.0 | 0.24 | 0.23 | 0.24 | 0.00 | 0.01 | 0.00 | 0.26 | 0.27 | 0.26 | 0.00 | -0.01 | 0.00 | 0.543 | 0.240 | 60.90 | 10.9 |

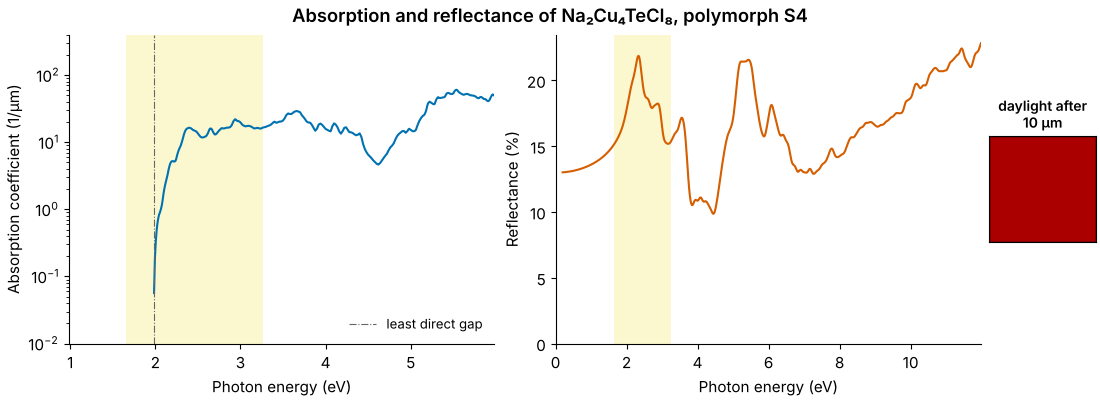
The absorption coefficient of the mean permittivity (left), and the reflectance face on as a mean over polarisations, smoothed by 0.05 eV (middle), moved up by 0.99 eV to HSE06's gap. Yellow marks the visible range. The square is the colour of daylight after 10 µm of the crystal, with no loss to reflection.

Daylight that has passed 10 µm of the crystal has the CIELAB coordinates L* 30, a* 75, b* 51, which is dark red. With no shift it has L* 0, a* 0, b* 0, which is black. Daylight and the eye are the CIE's standards, D65 and the observer of 1931.

These are the most prominent peaks of the mean ε₂ between bands below 12 eV, after smoothing by 0.1 eV. The shares are those of the transitions within 0.25 eV of each, by the shells on which they start and end.

| Energy (eV) | ε₂ | Largest shares |
| --- | --- | --- |
| 2.92 | 2.71 | Cu d → Te p 42%, Cu d → Cl p 22% and Cu d → Cu d 17% |
| 3.58 | 2.76 | Cu d → Te p 44%, Cu d → Cl p 24% and Cu d → Cu d 17% |
| 5.46 | 4.16 | Cl p → Te p 22%, Cu d → Cu s 15% and Cl p → Cl p 12% |
| 10.62 | 3.89 | Cl p → Cu s 11%, Cl p → Cu p 10% and Cl p → Cl p 10% |

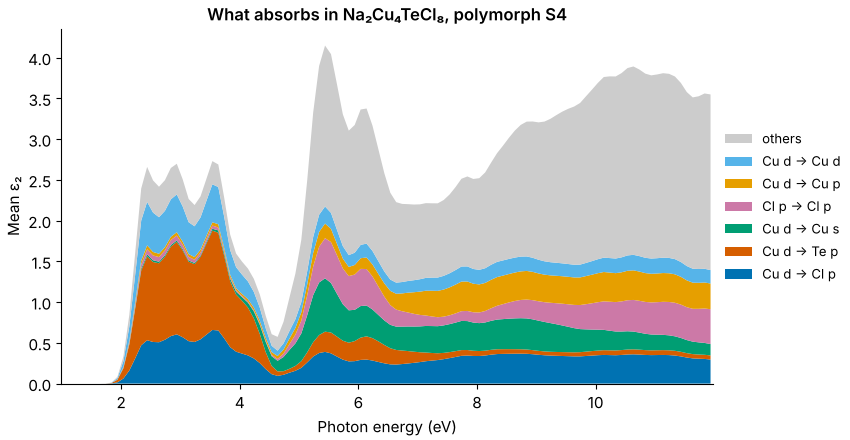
The mean ε₂, moved up by 0.99 eV to HSE06's gap, smoothed by 0.1 eV and split by the shells on which its transitions start and end. The shares are those at the coarser mesh's points, by the states' weights in the atoms' spheres.

#### Energy loss and films

A fast electron loses energy in proportion to −Im(1/ε), which peaks at a plasmon, where ε₁ passes through zero. A peak at which ε₁ stays far from zero comes from transitions between bands, and the main plasmon can lie above the range shown. Local fields, which are left out, move such peaks, and transitions above 30 eV count here only by their static part. The curve is highest near the end of its range, and isn't reliable there, since local fields can damp such a rise strongly and the calculated bands are running out.

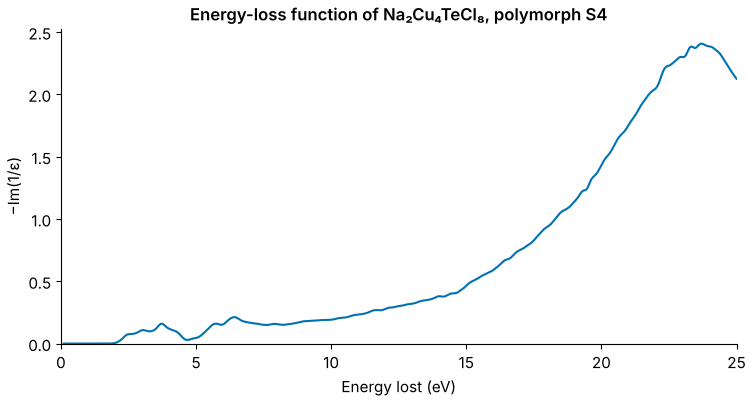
The loss function of the mean permittivity, as fast electrons would see it at small angles, moved up by 0.99 eV to HSE06's gap, smoothed by 0.1 eV.

| Peak (eV) | −Im(1/ε) | ε₁ there | ε₂ there |
| --- | --- | --- | --- |
| 23.70 | 2.41 | 0.16 | 0.35 |

A free-standing film of thickness d passes the share |(1 − r²) e^(iδ) / (1 − r² e^(2iδ))|² of the light, with r = (√ε − 1)/(√ε + 1) and δ = 2π √ε d/λ. The table gives it in %, for the mean permittivity.

| Wavelength (nm) | 50 nm | 200 nm | 1000 nm |
| --- | --- | --- | --- |
| 193 | 6.2 | 0.0 | 0.0 |
| 248 | 38.5 | 3.3 | 0.0 |
| 355 | 25.7 | 1.2 | 0.0 |
| 405 | 29.7 | 2.5 | 0.0 |
| 486 | 33.2 | 7.0 | 0.0 |
| 589 | 42.7 | 43.8 | 8.8 |
| 656 | 56.0 | 51.8 | 68.8 |
| 1064 | 78.6 | 82.7 | 91.7 |
| 1550 | 88.7 | 59.1 | 77.5 |
| 2500 | 95.3 | 65.0 | 69.7 |

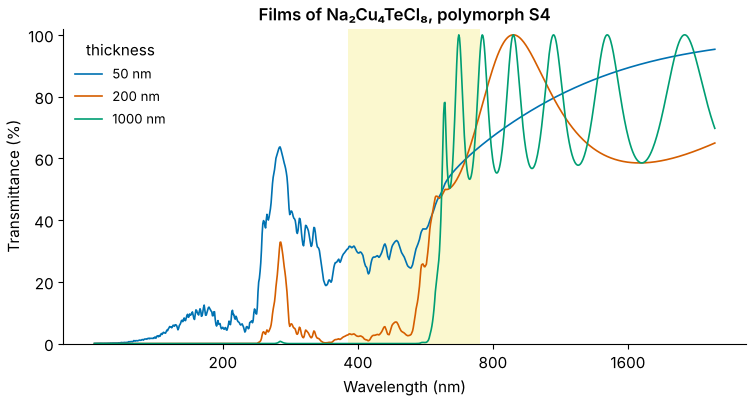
The transmittance of free-standing films of fine grains, with their interference fringes, moved up by 0.99 eV to HSE06's gap. Yellow marks the visible range.

#### Refractive index

Under the gap the principal indices are the roots of the tensor's eigenvalues, and the birefringence is the greatest less the least. The lattice's part, which lowers the index in the infrared, is left out.

| Wavelength (nm) | Least | Middle | Greatest | Mean | Birefringence |
| --- | --- | --- | --- | --- | --- |
| 1064 | 2.051 | 2.207 | 2.300 | 2.186 | 0.249 |
| 1550 | 2.030 | 2.172 | 2.255 | 2.152 | 0.225 |
| 2500 | 2.019 | 2.155 | 2.234 | 2.136 | 0.215 |
| 5000 | 2.015 | 2.148 | 2.225 | 2.129 | 0.210 |

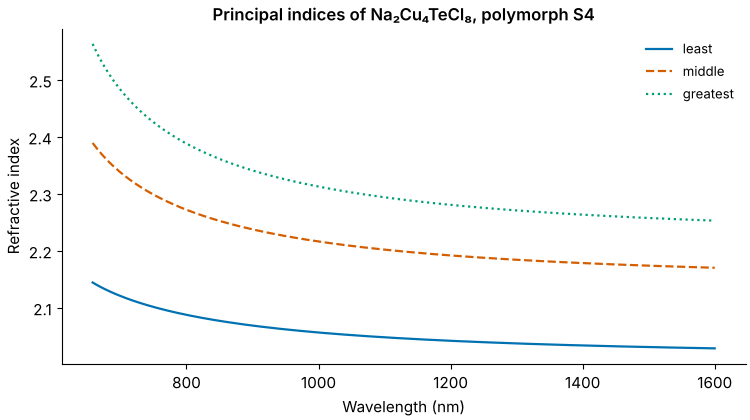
The three principal refractive indices where the crystal doesn't absorb by direct transitions, moved up by 0.99 eV to HSE06's gap. The lattice's part is left out.

Up to 1.49 eV the mean permittivity fits Sellmeier's form n² = 3.2769 + 1.2548 λ²/(λ² − 0.19266), with λ in µm, and misses by 3.3e-04 as a root mean square. From it come the group index, n − λ dn/dλ, and the dispersion of the group velocity, λ³/(2πc²) d²n/dλ². The lattice's part, which turns the dispersion negative in the infrared, is left out.

| Wavelength (nm) | Index | Group index | Dispersion (fs²/mm) |
| --- | --- | --- | --- |
| 1064 | 2.188 | 2.330 | 1003 |
| 1550 | 2.154 | 2.210 | 504 |
| 2500 | 2.138 | 2.157 | 266 |

#### Excitons

The gap is indirect, so this is the exciton between the two band edges, and not the one that light makes directly. The band structure's run gave the edges' curvatures along x, y and z, as inverse masses in units of the free electron's: 0.031, 0.073, 0.504 for holes and 1.386, 0.357, 0.346 for electrons. Their means are 0.203 and 0.696, so the reduced mass is μ = 1/(0.203 + 0.696) = 1.112. With the electronic permittivity ε = 4.53, the hydrogen model binds an exciton by 13.606 eV × μ/ε² = 737 meV, at a radius of 0.529 Å × ε/μ = 2.2 Å. That radius is under 8 Å, the least at which the model is trusted here, so the number only says that the exciton is tightly bound.

#### As a solar absorber

A film of thickness d with a mirror behind it absorbs the share 1 − exp(−2αd) of each energy in the standard spectrum AM1.5G (ASTM G173, 1000 W/m²), which gives its short-circuit current J. Its dark current is taken as the emission of a perfect absorber with its gap of 1.9000 eV, without spin–orbit coupling, at 300 K: J₀ = 2πq (kT)³ (x² + 2x + 2) exp(−x)/(h³c²) = 1.83e-26 mA/cm², with q the electron's charge and x the gap over kT. So a weak edge lowers the current, and isn't allowed to raise the open-circuit voltage, V = kT ln(J/J₀ + 1)/q. The efficiency is the greatest power on the diode's curve, J × V × the fill factor, over the sunlight's. All the sunlight above the gap would give 17.0 mA/cm² and 25.0%, which is Shockley and Queisser's limit. Defects, reflection and transport are left out.

| Thickness (nm) | J (mA/cm²) | Share of the light above the gap (%) | V (V) | Fill factor | Efficiency (%) |
| --- | --- | --- | --- | --- | --- |
| 50 | 8.53 | 50 | 1.587 | 0.918 | 12.4 |
| 100 | 10.97 | 65 | 1.594 | 0.918 | 16.0 |
| 200 | 12.46 | 73 | 1.597 | 0.918 | 18.3 |
| 500 | 13.62 | 80 | 1.600 | 0.918 | 20.0 |
| 1000 | 14.22 | 84 | 1.601 | 0.918 | 20.9 |
| 2000 | 14.60 | 86 | 1.601 | 0.918 | 21.5 |
| 5000 | 14.84 | 87 | 1.602 | 0.918 | 21.8 |

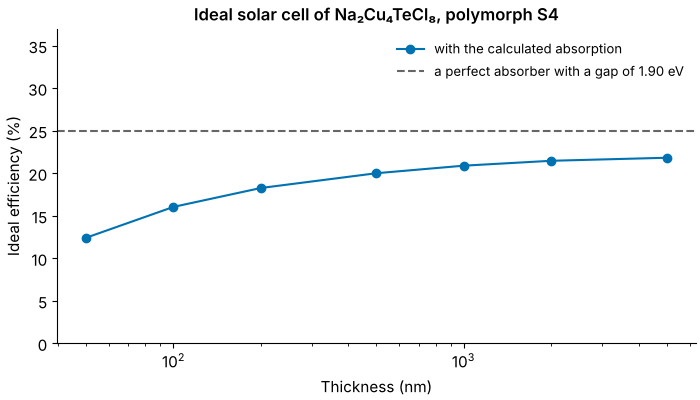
An ideal solar cell's efficiency against the film's thickness, with two passes of the light and a perfect absorber's dark current.

#### Error bars

Each value was found again from the coarser mesh's spectrum, and with the gap raised by its own error bar. Its error bar is the root of the sum of the two changes' squares. That covers the sampling of the Brillouin zone alone. The last column has each value with r²SCAN+rVV10's own gap, and so shows how much it hangs on the functional. Neither covers excitons, local fields or the lattice's motion.

|  | Finer mesh | Coarser mesh | Gap raised by its error bar | ± | With no shift |
| --- | --- | --- | --- | --- | --- |
| Mean electronic permittivity after the shift | 4.531 | 4.527 | 4.529 | 0.005 | 5.389 |
| Least principal permittivity | 4.053 | 4.053 | 4.051 | 0.002 | 4.653 |
| Greatest principal permittivity | 4.937 | 4.904 | 4.934 | 0.034 | 6.027 |
| Mean index at 1064 nm | 2.1859 | 2.1846 | 2.1851 | 0.0015 | – |
| Birefringence at 1064 nm without local fields | 0.2491 | 0.2381 | 0.2487 | 0.0111 | – |
| Energy at which absorption first reaches 1 per µm (eV) | 2.065 | 2.061 | 2.067 | 0.005 | 1.114 |
| Absorption 0.5 eV above the least direct gap (1/µm) | 14.29 | 13.95 | 14.29 | 0.34 | 8.40 |
| Absorption 1 eV above the least direct gap (1/µm) | 20.42 | 17.77 | 20.32 | 2.65 | 13.56 |
| Ideal solar efficiency of a 500 nm film (%) | 20.00 | 19.32 | 19.94 | 0.68 | 25.30 |
| Ideal solar efficiency of a 2 µm film (%) | 21.47 | 20.31 | 21.40 | 1.16 | 26.85 |
| Solar limit of a perfect absorber with the same gap (%) | 25.01 | 25.01 | 24.92 | 0.08 | 30.00 |
| Reflectance at 589 nm (%) | 19.31 | 18.91 | 19.25 | 0.40 | 16.13 |

The error bar of HSE06's gaps is the 0.0040 eV between its two meshes, and covers the mesh alone.

#### Limits

The least gap is 0.08 eV under the least direct one, and absorption between the two, which needs a phonon, is left out.

The shift rests on HSE06. Another hybrid can give another gap, which the error bars don't cover.

The exciton's radius is too small for the hydrogen model, so its binding is only a rough size.

Local fields differ between the axes, so they can change the birefringence by far more than its error bar here. A self-consistent response to a field includes them, and this spectrum doesn't.



Further known sources of error: the limited number of empty bands.

## Carrier masses of Na2Cu4TeCl8 (S4)

The bands are VASP's, in r²SCAN, with a Hubbard U where the polymorph has one.

The values are those of state S4, which stands for the polymorph.

### The bands

The cell, in Å, is the one relaxed in r²SCAN+rVV10, with 30 atoms. Tensors below are in its Cartesian frame, directions in square brackets are the nearest short multiples of its vectors, within 8°, and k-points are fractions of its reciprocal vectors.

```
    8.3770     0.0011     0.0497
    1.0880     8.9258     0.0021
    2.3863     1.3342     8.8624
```

The density was found in r²SCAN without spin–orbit coupling, in VASP, with plane waves to 500 eV on a 3×3×3 mesh. rVV10, which serves the forces, is left out.

VASP printed these iterations, with the energy, its change and the residuals:

```
       N       E                     dE             d eps       ncg     rms          rms(c)
DAV:   1    -0.278403846559E+03   -0.27840E+03   -0.12024E+01  6060   0.207E+01    0.113E+01
DAV:   2    -0.277845330983E+03    0.55852E+00   -0.11495E+01  5130   0.375E+01    0.907E+00
DAV:   3    -0.277364786949E+03    0.48054E+00   -0.25064E+00  5320   0.180E+01    0.360E+00
DAV:   4    -0.277394402353E+03   -0.29615E-01   -0.61396E-01  5880   0.677E+00    0.206E+00
DAV:   5    -0.277406548293E+03   -0.12146E-01   -0.11328E-01  6590   0.177E+00    0.999E-01
DAV:   6    -0.277403313532E+03    0.32348E-02   -0.43833E-02  5730   0.255E+00    0.546E-01
DAV:   7    -0.277402947953E+03    0.36558E-03   -0.89923E-03  6120   0.932E-01    0.410E-01
DAV:   8    -0.277402700913E+03    0.24704E-03   -0.16815E-03  5670   0.319E-01    0.287E-01
DAV:   9    -0.277402571590E+03    0.12932E-03   -0.79456E-04  5560   0.247E-01    0.156E-01
DAV:  10    -0.277402474621E+03    0.96969E-04   -0.41675E-04  3270   0.257E-01    0.632E-02
DAV:  11    -0.277402453680E+03    0.20941E-04   -0.18558E-04  3240   0.876E-02    0.341E-02
DAV:  12    -0.277402444353E+03    0.93270E-05   -0.42110E-05  2530   0.646E-02    0.256E-02
DAV:  13    -0.277402433914E+03    0.10439E-04   -0.19956E-05  2490   0.272E-02    0.120E-02
DAV:  14    -0.277402430513E+03    0.34011E-05   -0.12023E-05  2520   0.247E-02
   1 F= -.27740243E+03 E0= -.27740243E+03  d E =-.360311E-13
```

Transport needs the bands' slopes within a few kT of each edge, which a uniform mesh smooths over where a valley is narrow. So the levels were found on a 6×6×6 mesh, and its spacing was then halved, up to three times, wherever a band bends sharply near an edge. That gave 310 distinct k-points, 112 of them on the uniform mesh. 25 valence and 4 conduction bands come within 1.2 eV of the edges, and BoltzTraP2 fitted each by a Fourier series that reaches 98 Å in real space. The density, the levels and the fit took 1643 s on 60 CPUs (Intel Xeon).

These are the levels in eV that VASP returned at the 160 k-points that come nearest to either edge, with the nearest first. V1 is the highest valence level and C1 the lowest conduction level.

| k | V3 | V2 | V1 | C1 | C2 | C3 |
| --- | --- | --- | --- | --- | --- | --- |
| (0.5, 0.5, 0) | 2.4838 | 2.4958 | 2.5357 | 3.5810 | 4.0630 | 4.1620 |
| (0.167, −0.333, 0.5) | 2.4547 | 2.4872 | 2.6724 | 3.8323 | 4.1373 | 4.2288 |
| (0.167, 0.5, 0.5) | 2.4388 | 2.5021 | 2.6716 | 3.8092 | 4.1124 | 4.2505 |
| (0, 0.5, 0.5) | 2.4456 | 2.4843 | 2.6703 | 3.8341 | 4.1296 | 4.2981 |
| (0.5, 0.5, 0.083) | 2.4720 | 2.5081 | 2.5460 | 3.5854 | 4.0640 | 4.1623 |
| (0.5, 0.417, 0) | 2.4806 | 2.4974 | 2.5353 | 3.5855 | 4.0673 | 4.1672 |
| (0.333, 0.5, 0.5) | 2.4458 | 2.5337 | 2.6689 | 3.7137 | 4.0836 | 4.1962 |
| (0.333, −0.333, 0.5) | 2.4556 | 2.5271 | 2.6685 | 3.7237 | 4.1028 | 4.1670 |
| (0.417, −0.417, 0.5) | 2.4524 | 2.5433 | 2.6669 | 3.6645 | 4.0847 | 4.1720 |
| (0.5, 0.417, −0.083) | 2.4769 | 2.5053 | 2.5403 | 3.5891 | 4.0635 | 4.1642 |
| (0.417, 0.5, 0.5) | 2.4508 | 2.5445 | 2.6665 | 3.6627 | 4.0772 | 4.1908 |
| (0, 0.333, 0.5) | 2.4405 | 2.4837 | 2.6663 | 3.8647 | 4.1381 | 4.3092 |
| (0.5, 0.417, 0.083) | 2.4667 | 2.5084 | 2.5506 | 3.5901 | 4.0724 | 4.1711 |
| (0.5, 0.5, 0.5) | 2.4529 | 2.5483 | 2.6655 | 3.6421 | 4.0752 | 4.1918 |
| (0.5, 0.417, 0.5) | 2.4543 | 2.5475 | 2.6636 | 3.6426 | 4.0820 | 4.1838 |
| (0.417, −0.333, 0.5) | 2.4573 | 2.5403 | 2.6635 | 3.6672 | 4.0974 | 4.1600 |
| (0.417, 0.5, 0.417) | 2.4529 | 2.5439 | 2.6633 | 3.6569 | 4.0758 | 4.1765 |
| (0.417, 0.417, 0.5) | 2.4524 | 2.5438 | 2.6624 | 3.6627 | 4.0826 | 4.2008 |
| (0.417, 0.417, 0.417) | 2.4523 | 2.5428 | 2.6620 | 3.6577 | 4.0817 | 4.1969 |
| (0.167, −0.167, 0.5) | 2.4539 | 2.4861 | 2.6612 | 3.8684 | 4.1670 | 4.2399 |
| (0.417, −0.417, 0.417) | 2.4561 | 2.5436 | 2.6605 | 3.6588 | 4.0792 | 4.1577 |
| (0.167, 0.333, 0.5) | 2.4314 | 2.5058 | 2.6598 | 3.8300 | 4.1151 | 4.2918 |
| (0.5, 0.417, 0.417) | 2.4511 | 2.5445 | 2.6594 | 3.6397 | 4.0822 | 4.1935 |
| (0.417, −0.417, −0.417) | 2.4482 | 2.5380 | 2.6591 | 3.6633 | 4.0863 | 4.1907 |
| (0.5, 0.333, 0) | 2.4746 | 2.4985 | 2.5351 | 3.5967 | 4.0796 | 4.1812 |
| (0.5, 0.5, 0.167) | 2.4597 | 2.5208 | 2.5737 | 3.5970 | 4.0667 | 4.1640 |
| (0.167, 0.5, 0.333) | 2.4434 | 2.5164 | 2.6586 | 3.7858 | 4.1217 | 4.2277 |
| (0.5, 0.333, 0.5) | 2.4585 | 2.5452 | 2.6586 | 3.6436 | 4.0989 | 4.1692 |
| (0, 0.167, 0.5) | 2.4271 | 2.4907 | 2.6583 | 3.9170 | 4.1642 | 4.3250 |
| (0.417, −0.333, −0.417) | 2.4533 | 2.5336 | 2.6582 | 3.6667 | 4.1057 | 4.1751 |
| (0.5, 0.5, 0.417) | 2.4518 | 2.5460 | 2.6582 | 3.6383 | 4.0746 | 4.1869 |
| (0.417, −0.25, 0.5) | 2.4636 | 2.5365 | 2.6573 | 3.6695 | 4.0992 | 4.1710 |
| (0.417, 0.333, 0.417) | 2.4546 | 2.5408 | 2.6572 | 3.6600 | 4.1003 | 4.2032 |
| (0.5, 0.333, 0.417) | 2.4546 | 2.5414 | 2.6568 | 3.6416 | 4.1025 | 4.1840 |
| (0.5, 0.333, −0.083) | 2.4770 | 2.5022 | 2.5359 | 3.5996 | 4.0704 | 4.1767 |
| (0.5, 0.417, −0.167) | 2.4647 | 2.5216 | 2.5638 | 3.5997 | 4.0630 | 4.1617 |
| (0.417, 0.333, 0.5) | 2.4562 | 2.5420 | 2.6557 | 3.6638 | 4.1011 | 4.1939 |
| (0.417, 0.5, −0.417) | 2.4477 | 2.5402 | 2.6557 | 3.6607 | 4.0775 | 4.2005 |
| (0.333, 0.5, 0.333) | 2.4526 | 2.5329 | 2.6556 | 3.6898 | 4.0863 | 4.1663 |
| (0.333, 0.333, 0.5) | 2.4492 | 2.5321 | 2.6555 | 3.7173 | 4.1030 | 4.2261 |
| (0.333, −0.167, 0.5) | 2.4658 | 2.5197 | 2.6548 | 3.7333 | 4.1070 | 4.2031 |
| (0.417, 0.5, 0) | 2.4752 | 2.4998 | 2.5417 | 3.6009 | 4.0720 | 4.1639 |
| (0.5, 0.333, 0.083) | 2.4638 | 2.5057 | 2.5533 | 3.6010 | 4.0885 | 4.1870 |
| (0, 0, 0.5) | 2.4193 | 2.4966 | 2.6545 | 3.9383 | 4.1829 | 4.3291 |
| (0.417, −0.333, 0.417) | 2.4614 | 2.5416 | 2.6544 | 3.6627 | 4.0817 | 4.1558 |
| (0.5, 0.417, 0.167) | 2.4560 | 2.5179 | 2.5805 | 3.6015 | 4.0770 | 4.1771 |
| (0.417, −0.25, −0.417) | 2.4605 | 2.5284 | 2.6537 | 3.6693 | 4.1217 | 4.1706 |
| (0.417, 0.417, 0) | 2.4692 | 2.5033 | 2.5405 | 3.6021 | 4.0741 | 4.1713 |
| (0.5, 0.417, −0.417) | 2.4555 | 2.5457 | 2.6533 | 3.6385 | 4.0790 | 4.1711 |
| (0.417, 0.5, 0.083) | 2.4630 | 2.5088 | 2.5623 | 3.6034 | 4.0700 | 4.1596 |
| (0.5, 0.25, 0.5) | 2.4640 | 2.5424 | 2.6520 | 3.6443 | 4.1086 | 4.1696 |
| (0.167, 0.333, 0.333) | 2.4389 | 2.5166 | 2.6517 | 3.8052 | 4.1293 | 4.2707 |
| (0.5, 0.25, 0.417) | 2.4611 | 2.5377 | 2.6513 | 3.6427 | 4.1274 | 4.1702 |
| (0.167, −0.333, 0.333) | 2.4547 | 2.5111 | 2.6506 | 3.8196 | 4.1329 | 4.2144 |
| (0.333, 0.333, 0.333) | 2.4507 | 2.5307 | 2.6505 | 3.6983 | 4.1016 | 4.2205 |
| (0.417, 0.417, 0.083) | 2.4583 | 2.5085 | 2.5656 | 3.6052 | 4.0756 | 4.1712 |
| (0.417, 0.25, 0.417) | 2.4595 | 2.5387 | 2.6504 | 3.6617 | 4.1286 | 4.1917 |
| (0.167, 0, 0.5) | 2.4380 | 2.5012 | 2.6503 | 3.8771 | 4.1880 | 4.2615 |
| (0.417, −0.167, 0.5) | 2.4680 | 2.5341 | 2.6501 | 3.6703 | 4.0929 | 4.1975 |
| (0.167, 0.167, 0.5) | 2.4314 | 2.5065 | 2.6496 | 3.8614 | 4.1578 | 4.2946 |
| (0.417, 0.417, −0.417) | 2.4511 | 2.5401 | 2.6490 | 3.6600 | 4.0825 | 4.1960 |
| (0.417, 0.417, 0.333) | 2.4507 | 2.5370 | 2.6488 | 3.6462 | 4.0806 | 4.1877 |
| (0.417, 0.5, −0.083) | 2.4798 | 2.4990 | 2.5412 | 3.6072 | 4.0745 | 4.1704 |
| (0.417, 0.25, 0.5) | 2.4609 | 2.5400 | 2.6483 | 3.6648 | 4.1230 | 4.1831 |
| (0.417, 0.417, −0.083) | 2.4795 | 2.5011 | 2.5342 | 3.6076 | 4.0739 | 4.1726 |
| (0.417, 0.5, 0.333) | 2.4530 | 2.5385 | 2.6472 | 3.6446 | 4.0733 | 4.1649 |
| (0.5, 0.333, −0.167) | 2.4674 | 2.5202 | 2.5545 | 3.6085 | 4.0643 | 4.1725 |
| (0.417, −0.25, 0.417) | 2.4671 | 2.5389 | 2.6468 | 3.6663 | 4.0783 | 4.1747 |
| (0.417, −0.167, −0.417) | 2.4662 | 2.5247 | 2.6468 | 3.6706 | 4.1159 | 4.1921 |
| (0.417, −0.417, 0) | 2.4779 | 2.4970 | 2.5416 | 3.6090 | 4.0784 | 4.1666 |
| (0.417, 0.333, 0.333) | 2.4522 | 2.5344 | 2.6461 | 3.6507 | 4.0979 | 4.2055 |
| (0.5, 0.333, −0.417) | 2.4609 | 2.5439 | 2.6461 | 3.6403 | 4.0871 | 4.1627 |
| (0, 0.333, 0.333) | 2.4355 | 2.5024 | 2.6459 | 3.8644 | 4.1431 | 4.2991 |
| (0.5, 0.167, 0.5) | 2.4685 | 2.5403 | 2.6456 | 3.6443 | 4.0996 | 4.1940 |
| (0.5, 0.25, 0) | 2.4696 | 2.4955 | 2.5370 | 3.6101 | 4.0993 | 4.1985 |
| (0, 0.5, 0.333) | 2.4436 | 2.4992 | 2.6451 | 3.8440 | 4.1138 | 4.2968 |
| (0.417, −0.417, 0.083) | 2.4667 | 2.5087 | 2.5560 | 3.6107 | 4.0719 | 4.1590 |
| (0.5, 0.333, 0.167) | 2.4565 | 2.5129 | 2.5835 | 3.6108 | 4.0948 | 4.1940 |
| (0.5, 0.167, 0.417) | 2.4678 | 2.5348 | 2.6444 | 3.6428 | 4.1258 | 4.1838 |
| (0.167, −0.333, −0.333) | 2.4528 | 2.4827 | 2.6440 | 3.8490 | 4.1209 | 4.2557 |
| (0.333, −0.333, 0.333) | 2.4616 | 2.5319 | 2.6437 | 3.7065 | 4.0885 | 4.1546 |
| (0.417, −0.083, 0.5) | 2.4694 | 2.5340 | 2.6437 | 3.6696 | 4.0904 | 4.2205 |
| (0.417, 0.333, 0) | 2.4629 | 2.5048 | 2.5387 | 3.6121 | 4.0833 | 4.1880 |
| (0.5, 0.25, −0.083) | 2.4718 | 2.5000 | 2.5353 | 3.6123 | 4.0849 | 4.1952 |
| (0.417, 0.167, 0.417) | 2.4656 | 2.5371 | 2.6433 | 3.6623 | 4.1468 | 4.1845 |
| (0.5, 0.5, 0.25) | 2.4523 | 2.5311 | 2.6074 | 3.6125 | 4.0700 | 4.1686 |
| (0.417, 0.167, 0.5) | 2.4650 | 2.5383 | 2.6424 | 3.6657 | 4.1237 | 4.1943 |
| (0.5, 0.25, 0.083) | 2.4640 | 2.4996 | 2.5547 | 3.6135 | 4.1114 | 4.2021 |
| (0.333, 0.167, 0.5) | 2.4564 | 2.5295 | 2.6421 | 3.7241 | 4.1508 | 4.2072 |
| (0.417, 0.5, 0.167) | 2.4559 | 2.5190 | 2.5915 | 3.6137 | 4.0694 | 4.1575 |
| (0.333, 0, 0.5) | 2.4628 | 2.5242 | 2.6419 | 3.7309 | 4.1271 | 4.2273 |
| (0.5, 0.417, 0.333) | 2.4484 | 2.5374 | 2.6417 | 3.6302 | 4.0813 | 4.1930 |
| (0.5, 0.417, −0.25) | 2.4575 | 2.5322 | 2.5978 | 3.6141 | 4.0664 | 4.1606 |
| (0.417, −0.417, 0.333) | 2.4575 | 2.5387 | 2.6414 | 3.6477 | 4.0714 | 4.1517 |
| (0.5, 0.333, 0.333) | 2.4517 | 2.5332 | 2.6413 | 3.6344 | 4.1012 | 4.1967 |
| (0.333, −0.333, −0.333) | 2.4552 | 2.5051 | 2.6411 | 3.7224 | 4.1095 | 4.2046 |
| (0.5, 0.083, 0.5) | 2.4706 | 2.5395 | 2.6409 | 3.6440 | 4.0888 | 4.2189 |
| (0.417, 0.333, −0.417) | 2.4562 | 2.5384 | 2.6408 | 3.6613 | 4.0974 | 4.1845 |
| (0.417, 0.333, 0.083) | 2.4556 | 2.5068 | 2.5654 | 3.6151 | 4.0883 | 4.1909 |
| (0.417, −0.417, −0.083) | 2.4770 | 2.4971 | 2.5478 | 3.6152 | 4.0833 | 4.1776 |
| (0, 0.167, 0.333) | 2.4273 | 2.5002 | 2.6402 | 3.9177 | 4.1672 | 4.3244 |
| (0.417, 0.25, 0.333) | 2.4580 | 2.5313 | 2.6402 | 3.6550 | 4.1254 | 4.2047 |
| (0.417, −0.167, 0.417) | 2.4711 | 2.5370 | 2.6399 | 3.6676 | 4.0779 | 4.2008 |
| (0.417, 0.417, 0.167) | 2.4524 | 2.5170 | 2.5961 | 3.6158 | 4.0776 | 4.1733 |
| (0.417, 0, 0.5) | 2.4689 | 2.5354 | 2.6398 | 3.6682 | 4.0958 | 4.2285 |
| (0.167, −0.167, −0.333) | 2.4341 | 2.4903 | 2.6396 | 3.8804 | 4.1513 | 4.2711 |
| (0.417, −0.333, −0.333) | 2.4522 | 2.5235 | 2.6395 | 3.6609 | 4.1068 | 4.1946 |
| (0.5, 0.417, 0.25) | 2.4497 | 2.5279 | 2.6135 | 3.6162 | 4.0798 | 4.1854 |
| (0.5, 0, 0.5) | 2.4711 | 2.5395 | 2.6393 | 3.6439 | 4.0846 | 4.2289 |
| (0.417, 0.083, 0.5) | 2.4675 | 2.5369 | 2.6393 | 3.6667 | 4.1086 | 4.2174 |
| (0.417, −0.083, −0.417) | 2.4681 | 2.5245 | 2.6391 | 3.6708 | 4.1042 | 4.2177 |
| (0.417, 0.333, −0.083) | 2.4734 | 2.5036 | 2.5294 | 3.6166 | 4.0793 | 4.1858 |
| (0.5, 0.25, −0.417) | 2.4662 | 2.5412 | 2.6387 | 3.6425 | 4.0859 | 4.1761 |
| (0, 0.333, −0.333) | 2.4523 | 2.4878 | 2.6384 | 3.8801 | 4.1113 | 4.3118 |
| (0.167, 0.167, 0.333) | 2.4433 | 2.5151 | 2.6384 | 3.8498 | 4.1552 | 4.3078 |
| (0.417, −0.417, −0.333) | 2.4473 | 2.5291 | 2.6379 | 3.6554 | 4.0862 | 4.2030 |
| (0.5, 0.5, 0.333) | 2.4503 | 2.5398 | 2.6377 | 3.6276 | 4.0728 | 4.1770 |
| (0.5, 0.083, 0.417) | 2.4717 | 2.5341 | 2.6377 | 3.6426 | 4.1066 | 4.2112 |
| (0.417, 0.083, 0.417) | 2.4703 | 2.5364 | 2.6376 | 3.6629 | 4.1284 | 4.2065 |
| (0.5, 0.25, 0.333) | 2.4594 | 2.5279 | 2.6372 | 3.6377 | 4.1305 | 4.1843 |
| (0.417, −0.25, −0.333) | 2.4597 | 2.5169 | 2.6368 | 3.6655 | 4.1332 | 4.1813 |
| (0.167, −0.167, 0.333) | 2.4698 | 2.5051 | 2.6365 | 3.8608 | 4.1627 | 4.2322 |
| (0.5, 0.25, −0.167) | 2.4672 | 2.5163 | 2.5501 | 3.6193 | 4.0723 | 4.1920 |
| (0.417, −0.417, 0.167) | 2.4599 | 2.5202 | 2.5827 | 3.6198 | 4.0670 | 4.1541 |
| (0.417, 0.417, −0.167) | 2.4687 | 2.5142 | 2.5535 | 3.6200 | 4.0753 | 4.1751 |
| (0.417, −0.083, 0.417) | 2.4728 | 2.5364 | 2.6355 | 3.6664 | 4.0866 | 4.2198 |
| (0.417, 0.5, −0.167) | 2.4654 | 2.5120 | 2.5644 | 3.6202 | 4.0764 | 4.1792 |
| (0.333, 0.167, 0.333) | 2.4604 | 2.5289 | 2.6352 | 3.7128 | 4.1533 | 4.2249 |
| (0.5, 0.333, −0.25) | 2.4623 | 2.5311 | 2.5876 | 3.6206 | 4.0647 | 4.1681 |
| (0.167, 0.5, −0.333) | 2.4502 | 2.4873 | 2.6349 | 3.8313 | 4.0883 | 4.2729 |
| (0.417, 0, 0.417) | 2.4725 | 2.5363 | 2.6347 | 3.6644 | 4.1046 | 4.2224 |
| (0.5, 0.25, 0.167) | 2.4611 | 2.5058 | 2.5829 | 3.6210 | 4.1199 | 4.2037 |
| (0.5, 0.167, 0) | 2.4670 | 2.4886 | 2.5407 | 3.6213 | 4.1253 | 4.2090 |
| (0, 0, 0.333) | 2.4362 | 2.4946 | 2.6341 | 3.9429 | 4.1767 | 4.3325 |
| (0.333, −0.167, −0.333) | 2.4600 | 2.4975 | 2.6338 | 3.7350 | 4.1368 | 4.2101 |
| (0.417, 0.25, −0.417) | 2.4608 | 2.5360 | 2.6335 | 3.6638 | 4.1076 | 4.1849 |
| (0.5, 0.167, −0.417) | 2.4701 | 2.5387 | 2.6333 | 3.6438 | 4.0803 | 4.2021 |
| (0, 0.167, −0.333) | 2.4551 | 2.4842 | 2.6331 | 3.9254 | 4.1495 | 4.3221 |
| (0.417, −0.333, 0) | 2.4754 | 2.4966 | 2.5414 | 3.6227 | 4.0929 | 4.1779 |
| (0.417, −0.333, 0.333) | 2.4630 | 2.5375 | 2.6329 | 3.6539 | 4.0686 | 4.1573 |
| (0.5, 0, 0.417) | 2.4726 | 2.5352 | 2.6329 | 3.6431 | 4.0898 | 4.2268 |
| (0.5, 0.167, −0.083) | 2.4672 | 2.4952 | 2.5393 | 3.6228 | 4.1078 | 4.2098 |
| (0.417, 0.167, 0.333) | 2.4662 | 2.5285 | 2.6327 | 3.6574 | 4.1567 | 4.1876 |
| (0.417, 0, −0.417) | 2.4672 | 2.5271 | 2.6326 | 3.6702 | 4.0968 | 4.2308 |
| (0.5, 0.333, 0.25) | 2.4522 | 2.5227 | 2.6152 | 3.6232 | 4.0986 | 4.1992 |
| (0.5, 0.167, 0.083) | 2.4669 | 2.4906 | 2.5552 | 3.6237 | 4.1392 | 4.2062 |
| (0.417, 0.5, −0.333) | 2.4473 | 2.5324 | 2.6319 | 3.6512 | 4.0775 | 4.1991 |
| (0.417, −0.333, 0.083) | 2.4672 | 2.5090 | 2.5490 | 3.6239 | 4.0813 | 4.1692 |
| (0.333, 0.5, −0.333) | 2.4462 | 2.5159 | 2.6313 | 3.7091 | 4.0811 | 4.2232 |
| (0.167, 0, 0.333) | 2.4626 | 2.5095 | 2.6312 | 3.8709 | 4.1788 | 4.2790 |
| (0.5, 0.083, −0.417) | 2.4719 | 2.5368 | 2.6312 | 3.6438 | 4.0805 | 4.2228 |
| (0.417, 0.333, 0.167) | 2.4524 | 2.5136 | 2.5962 | 3.6246 | 4.0925 | 4.1955 |
| (0.417, −0.167, −0.333) | 2.4661 | 2.5119 | 2.6307 | 3.6683 | 4.1412 | 4.1866 |
| (0.5, 0.167, 0.333) | 2.4683 | 2.5231 | 2.6304 | 3.6394 | 4.1522 | 4.1743 |
| (0.5, 0.417, −0.333) | 2.4555 | 2.5401 | 2.6301 | 3.6283 | 4.0728 | 4.1629 |
| (0.417, 0.167, −0.417) | 2.4638 | 2.5333 | 2.6292 | 3.6666 | 4.1031 | 4.2049 |
| (0.417, 0.25, 0) | 2.4581 | 2.5021 | 2.5388 | 3.6265 | 4.0995 | 4.2084 |
| (0.417, 0.083, −0.417) | 2.4657 | 2.5303 | 2.6289 | 3.6689 | 4.0967 | 4.2253 |
| (0.417, 0.333, −0.167) | 2.4686 | 2.5139 | 2.5453 | 3.6273 | 4.0783 | 4.1834 |
| (0.417, −0.417, −0.167) | 2.4633 | 2.5078 | 2.5736 | 3.6276 | 4.0856 | 4.1907 |

BoltzTraP2 returned 2.6744 eV for the valence band's top and 3.5812 eV for the conduction band's bottom. Their difference is a gap of 0.907 eV, against 0.912 eV in the run that relaxed the cell, which had rVV10 and other settings. A semilocal gap is too narrow, and a hybrid functional widens it by mixing in exact exchange. In separate runs in our DFT code, the dielectric-dependent hybrid of r²SCAN made this state's gap 1.563 eV wider than r²SCAN did, so for transport the two sides were moved that much further apart. That matters only for carriers that heat excites across it, and leaves the masses as they are.

A series can swing between its points, so 40 further k-points beside the edges were calculated and kept out of the fit:

| k | V1 calculated | V1 fitted | C1 calculated | C1 fitted |
| --- | --- | --- | --- | --- |
| (0.005, 0.488, 0.493) | 2.6702 | 2.6702 | 3.8341 | 3.8342 |
| (−0.026, 0.491, −0.481) | 2.6703 | 2.6703 | 3.8331 | 3.8334 |
| (−0.016, −0.468, 0.453) | 2.6671 | 2.6674 | 3.8377 | 3.8380 |
| (−0.068, −0.441, −0.462) | 2.6690 | 2.6691 | 3.8310 | 3.8318 |
| (0.171, 0.488, 0.493) | 2.6715 | 2.6714 | 3.8064 | 3.8063 |
| (0.14, 0.491, −0.481) | 2.6696 | 2.6698 | 3.8202 | 3.8209 |
| (0.15, −0.468, 0.453) | 2.6732 | 2.6729 | 3.8088 | 3.8092 |
| (0.099, −0.441, −0.462) | 2.6696 | 2.6699 | 3.8341 | 3.8355 |
| (0.171, −0.345, 0.493) | 2.6730 | 2.6729 | 3.8268 | 3.8267 |
| (0.14, −0.342, −0.481) | 2.6717 | 2.6717 | 3.8418 | 3.8425 |
| (0.15, −0.302, 0.453) | 2.6688 | 2.6688 | 3.8430 | 3.8435 |
| (0.099, −0.274, −0.462) | 2.6668 | 2.6668 | 3.8734 | 3.8746 |
| (0.338, 0.488, 0.493) | 2.6687 | 2.6686 | 3.7097 | 3.7097 |
| (0.307, 0.491, −0.481) | 2.6674 | 2.6675 | 3.7334 | 3.7329 |
| (0.317, −0.468, 0.453) | 2.6714 | 2.6713 | 3.7210 | 3.7206 |
| (0.265, −0.441, −0.462) | 2.6695 | 2.6695 | 3.7671 | 3.7654 |
| (0.338, −0.345, 0.493) | 2.6688 | 2.6688 | 3.7186 | 3.7187 |
| (0.307, −0.342, −0.481) | 2.6696 | 2.6696 | 3.7444 | 3.7438 |
| (0.317, −0.302, 0.453) | 2.6651 | 2.6650 | 3.7357 | 3.7351 |
| (0.265, −0.274, −0.462) | 2.6665 | 2.6666 | 3.7866 | 3.7849 |
| (−0.495, 0.322, −0.007) | 2.5348 | 2.5347 | 3.5990 | 3.5989 |
| (0.474, 0.325, 0.019) | 2.5379 | 2.5381 | 3.5988 | 3.5987 |
| (0.484, 0.365, −0.047) | 2.5327 | 2.5323 | 3.5928 | 3.5928 |
| (0.432, 0.392, 0.038) | 2.5477 | 2.5476 | 3.5990 | 3.5990 |
| (−0.495, 0.322, 0.159) | 2.5803 | 2.5804 | 3.6118 | 3.6118 |
| (0.474, 0.325, 0.185) | 2.5940 | 2.5941 | 3.6146 | 3.6146 |
| (0.484, 0.365, 0.12) | 2.5669 | 2.5669 | 3.5999 | 3.5999 |
| (0.432, 0.392, 0.205) | 2.6077 | 2.6076 | 3.6189 | 3.6189 |
| (−0.495, 0.322, −0.174) | 2.5568 | 2.5567 | 3.6112 | 3.6112 |
| (0.474, 0.325, −0.148) | 2.5439 | 2.5442 | 3.6084 | 3.6085 |
| (0.484, 0.365, −0.214) | 2.5733 | 2.5733 | 3.6124 | 3.6124 |
| (0.432, 0.392, −0.129) | 2.5400 | 2.5401 | 3.6089 | 3.6089 |
| (−0.495, 0.488, −0.007) | 2.5358 | 2.5358 | 3.5813 | 3.5812 |
| (0.474, 0.491, 0.019) | 2.5379 | 2.5379 | 3.5831 | 3.5831 |
| (0.484, −0.468, −0.047) | 2.5391 | 2.5391 | 3.5845 | 3.5845 |
| (0.432, −0.441, 0.038) | 2.5446 | 2.5446 | 3.5989 | 3.5989 |
| (−0.495, 0.488, 0.159) | 2.5712 | 2.5713 | 3.5962 | 3.5963 |
| (0.474, 0.491, 0.185) | 2.5871 | 2.5870 | 3.6015 | 3.6015 |
| (0.484, −0.468, 0.12) | 2.5566 | 2.5566 | 3.5906 | 3.5906 |
| (0.432, −0.441, 0.205) | 2.5963 | 2.5963 | 3.6173 | 3.6173 |

Over all the bands, weighted by how near each level is to its edge, the root mean square miss is 0.3 meV. The series overshoots the calculated edges by 2 meV at most.

### Valleys and band edges

A valley is a minimum of a band's distance from the gap. Minima with a barrier of under 15 meV between them count as one valley, which is placed at a point of symmetry if it holds one, and its depth is that of its lowest point. These lie within 0.3 eV of their edge. Copies are those that symmetry makes, less any that are joined in that way, and more copies or bands hold more carriers at the same energy.

| Carriers | k | Depth (eV) | Copies | Bands |
| --- | --- | --- | --- | --- |
| holes | (0, 0.5, 0.5) | 0.000 | 1 | 1 |
| holes | (0.5, 0.5, 0.5) | 0.126 | 1 | 1 |
| holes | (0.5, 0.5, 0) | 0.191 | 1 | 1 |
| holes | (0.5, 0, 0.5) | 0.286 | 1 | 1 |
| electrons | (0.5, 0.5, 0) | 0.000 | 1 | 1 |

The highest valence band is 0.14 eV wide among the calculated points, and the lowest conduction band 0.38 eV.

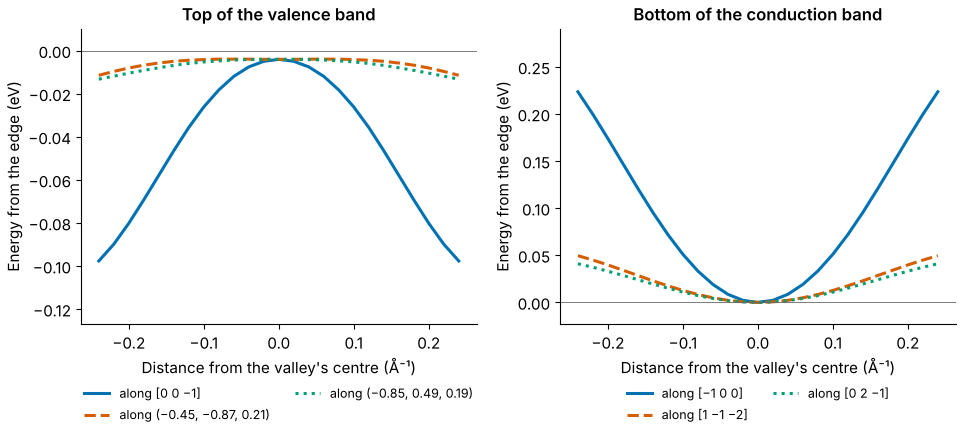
The interpolated bands of Na2Cu4TeCl8 (S4) near each edge, in r²SCAN, along the three principal axes of that side's conductivity. Thick lines are the band at the edge, and thin ones any of the next three that come into view. The two panels have their own scales.

The band at the holes' edge, in eV from that edge, through k = (0, 0.5, 0.5):

| Distance (Å⁻¹) | Along [0 0 −1] | Along (−0.45, −0.87, 0.21) | Along (−0.85, 0.49, 0.19) |
| --- | --- | --- | --- |
| −0.24 | −0.0977 | −0.0115 | −0.0133 |
| −0.22 | −0.0899 | −0.0097 | −0.0119 |
| −0.20 | −0.0802 | −0.0081 | −0.0105 |
| −0.18 | −0.0693 | −0.0068 | −0.0092 |
| −0.16 | −0.0579 | −0.0058 | −0.0080 |
| −0.14 | −0.0465 | −0.0050 | −0.0069 |
| −0.12 | −0.0357 | −0.0045 | −0.0060 |
| −0.10 | −0.0262 | −0.0042 | −0.0053 |
| −0.08 | −0.0183 | −0.0040 | −0.0048 |
| −0.06 | −0.0120 | −0.0040 | −0.0044 |
| −0.04 | −0.0076 | −0.0040 | −0.0042 |
| −0.02 | −0.0050 | −0.0041 | −0.0041 |
| 0.00 | −0.0041 | −0.0041 | −0.0041 |
| 0.02 | −0.0050 | −0.0041 | −0.0041 |
| 0.04 | −0.0076 | −0.0040 | −0.0042 |
| 0.06 | −0.0120 | −0.0040 | −0.0044 |
| 0.08 | −0.0183 | −0.0040 | −0.0048 |
| 0.10 | −0.0262 | −0.0042 | −0.0053 |
| 0.12 | −0.0357 | −0.0045 | −0.0060 |
| 0.14 | −0.0465 | −0.0050 | −0.0069 |
| 0.16 | −0.0579 | −0.0058 | −0.0080 |
| 0.18 | −0.0693 | −0.0068 | −0.0092 |
| 0.20 | −0.0802 | −0.0081 | −0.0105 |
| 0.22 | −0.0899 | −0.0097 | −0.0119 |
| 0.24 | −0.0977 | −0.0115 | −0.0133 |

Its rise is its mean move away from the gap at ±0.04 Å⁻¹, and a parabola has m/mₑ = 3.81 eV Å² × k² over that rise. These masses are the fitted series' at this one point, and the next section's average over all the warm carriers.

| Along | Rise (meV) | Mass (mₑ) |
| --- | --- | --- |
| [0 0 −1] | 3.50 | 1.7 |
| (−0.45, −0.87, 0.21) | −0.10 | flat |
| (−0.85, 0.49, 0.19) | 0.10 | flat |

The band at the electrons' edge, in eV from that edge, through k = (0.5, 0.5, 0):

| Distance (Å⁻¹) | Along [−1 0 0] | Along [1 −1 −2] | Along [0 2 −1] |
| --- | --- | --- | --- |
| −0.24 | 0.2234 | 0.0494 | 0.0408 |
| −0.22 | 0.1994 | 0.0447 | 0.0371 |
| −0.20 | 0.1737 | 0.0396 | 0.0329 |
| −0.18 | 0.1471 | 0.0340 | 0.0285 |
| −0.16 | 0.1207 | 0.0284 | 0.0239 |
| −0.14 | 0.0953 | 0.0227 | 0.0193 |
| −0.12 | 0.0718 | 0.0174 | 0.0149 |
| −0.10 | 0.0509 | 0.0125 | 0.0107 |
| −0.08 | 0.0331 | 0.0082 | 0.0070 |
| −0.06 | 0.0189 | 0.0047 | 0.0040 |
| −0.04 | 0.0084 | 0.0020 | 0.0017 |
| −0.02 | 0.0020 | 0.0004 | 0.0003 |
| 0.00 | −0.0002 | −0.0002 | −0.0002 |
| 0.02 | 0.0020 | 0.0004 | 0.0003 |
| 0.04 | 0.0084 | 0.0020 | 0.0017 |
| 0.06 | 0.0189 | 0.0047 | 0.0040 |
| 0.08 | 0.0331 | 0.0082 | 0.0070 |
| 0.10 | 0.0509 | 0.0125 | 0.0107 |
| 0.12 | 0.0718 | 0.0174 | 0.0149 |
| 0.14 | 0.0953 | 0.0227 | 0.0193 |
| 0.16 | 0.1207 | 0.0284 | 0.0239 |
| 0.18 | 0.1471 | 0.0340 | 0.0285 |
| 0.20 | 0.1737 | 0.0396 | 0.0329 |
| 0.22 | 0.1994 | 0.0447 | 0.0371 |
| 0.24 | 0.2234 | 0.0494 | 0.0408 |

Its rises and masses are found in the same way.

| Along | Rise (meV) | Mass (mₑ) |
| --- | --- | --- |
| [−1 0 0] | 8.60 | 0.71 |
| [1 −1 −2] | 2.20 | 2.8 |
| [0 2 −1] | 1.90 | 3.2 |

### Effective masses

The mass that counts for conduction averages over every valley and band that the carriers occupy. With one time τ between collisions, σ = ne²τ/m, so the calculated σ/τ and n give the tensor 1/m without any knowledge of τ.

For holes at 300 K, BoltzTraP2 returned these densities and conductivities, with σ/τ in 10¹⁶ S/(m s):

| Fermi level into the band (eV) | Holes per cm³ | xx | xy | xz | yy | yz | zz |
| --- | --- | --- | --- | --- | --- | --- | --- |
| −0.280 | 1.13×10¹⁶ | 0.0016 | 0.0005 | 0.0029 | 0.0012 | 0.0009 | 0.0111 |
| −0.260 | 2.45×10¹⁶ | 0.0034 | 0.0011 | 0.0062 | 0.0025 | 0.0021 | 0.0240 |
| −0.240 | 5.32×10¹⁶ | 0.0075 | 0.0024 | 0.0135 | 0.0055 | 0.0044 | 0.0521 |
| −0.220 | 1.15×10¹⁷ | 0.0162 | 0.0051 | 0.0293 | 0.0119 | 0.0096 | 0.1128 |
| −0.200 | 2.50×10¹⁷ | 0.0351 | 0.0111 | 0.0634 | 0.0258 | 0.0209 | 0.2445 |
| −0.180 | 5.42×10¹⁷ | 0.0761 | 0.0241 | 0.1374 | 0.0558 | 0.0453 | 0.5299 |
| −0.160 | 1.17×10¹⁸ | 0.1649 | 0.0521 | 0.2977 | 0.1209 | 0.0981 | 1.1480 |
| −0.140 | 2.54×10¹⁸ | 0.3570 | 0.1128 | 0.6443 | 0.2616 | 0.2124 | 2.4853 |
| −0.120 | 5.50×10¹⁸ | 0.7716 | 0.2439 | 1.3926 | 0.5650 | 0.4596 | 5.3723 |
| −0.100 | 1.19×10¹⁹ | 1.6622 | 0.5257 | 2.9998 | 1.2148 | 0.9923 | 11.5756 |
| −0.080 | 2.54×10¹⁹ | 3.5550 | 1.1255 | 6.4157 | 2.5884 | 2.1327 | 24.7720 |
| −0.060 | 5.40×10¹⁹ | 7.4909 | 2.3768 | 13.5176 | 5.4108 | 4.5401 | 52.2609 |

Between those rows, the 1.0×10¹⁷ holes per cm³ of a net doping of 10¹⁷ have this σ/τ, in the same unit:

```
    0.014051     0.004439     0.025358
    0.004439     0.010302     0.008352
    0.025358     0.008352     0.097799
```

Dividing by ne²/mₑ = 0.2818, also in that unit, gives 1/m in 1/mₑ:

```
    0.04986     0.01575     0.08999
    0.01575     0.03656     0.02964
    0.08999     0.02964     0.34706
```

Its principal masses are 2.7 along [0 0 1], 27 along (0.45, 0.87, −0.21) and over 30 along (0.85, −0.49, −0.19). The conductivity mass of grains side by side is their harmonic mean, 6.92 mₑ. The Fermi level lies 0.224 eV from the edge, inside the gap, where one parabolic band of free electrons would hold 4.38×10¹⁵ per cm³. The density-of-states mass is therefore (1.00×10¹⁷/4.38×10¹⁵)^(2/3) = 8.05 mₑ.

With four different tenths of the k-points left out of the fit, though never the two at the edges, the conductivity mass is 6.919, 6.911, 6.906 and 6.949. Its largest change, 0.028 mₑ, is taken as the error from the sampling.

For electrons at 300 K, BoltzTraP2 returned these densities and conductivities, with σ/τ in 10¹⁶ S/(m s):

| Fermi level into the band (eV) | Electrons per cm³ | xx | xy | xz | yy | yz | zz |
| --- | --- | --- | --- | --- | --- | --- | --- |
| −0.240 | 1.05×10¹⁶ | 0.0389 | −0.0003 | 0.0019 | 0.0027 | 0.0003 | 0.0031 |
| −0.220 | 2.28×10¹⁶ | 0.0844 | −0.0007 | 0.0041 | 0.0059 | 0.0007 | 0.0067 |
| −0.200 | 4.95×10¹⁶ | 0.1829 | −0.0015 | 0.0089 | 0.0127 | 0.0015 | 0.0146 |
| −0.180 | 1.07×10¹⁷ | 0.3964 | −0.0033 | 0.0192 | 0.0275 | 0.0033 | 0.0317 |
| −0.160 | 2.32×10¹⁷ | 0.8589 | −0.0072 | 0.0416 | 0.0597 | 0.0073 | 0.0686 |
| −0.140 | 5.04×10¹⁷ | 1.8605 | −0.0157 | 0.0902 | 0.1292 | 0.0157 | 0.1485 |
| −0.120 | 1.09×10¹⁸ | 4.0270 | −0.0338 | 0.1950 | 0.2792 | 0.0340 | 0.3211 |
| −0.100 | 2.36×10¹⁸ | 8.7009 | −0.0726 | 0.4205 | 0.6014 | 0.0732 | 0.6919 |
| −0.080 | 5.07×10¹⁸ | 18.7306 | −0.1544 | 0.9015 | 1.2861 | 0.1568 | 1.4807 |
| −0.060 | 1.08×10¹⁹ | 40.0129 | −0.3212 | 1.9095 | 2.7091 | 0.3316 | 3.1243 |
| −0.040 | 2.28×10¹⁹ | 84.1653 | −0.6397 | 3.9469 | 5.5367 | 0.6827 | 6.4065 |
| −0.020 | 4.68×10¹⁹ | 171.9810 | −1.1714 | 7.7949 | 10.6985 | 1.3373 | 12.4540 |
| 0.000 | 9.14×10¹⁹ | 334.7600 | −1.8531 | 14.2781 | 18.8615 | 2.4074 | 22.1539 |

Between those rows, the 1.0×10¹⁷ electrons per cm³ of a net doping of 10¹⁷ have this σ/τ, in the same unit:

```
    0.3695    -0.0031     0.0179
   -0.0031     0.0257     0.0031
    0.0179     0.0031     0.0295
```

Dividing by ne²/mₑ = 0.2818, also in that unit, gives 1/m in 1/mₑ:

```
    1.311    -0.011     0.064
   -0.011     0.091     0.011
    0.064     0.011     0.105
```

Its principal masses are 0.76 along [1 0 0], 9.2 along [−1 1 2] and 12 along [0 2 −1]. The conductivity mass of grains side by side is their harmonic mean, 1.99 mₑ. The Fermi level lies 0.182 eV from the edge, inside the gap, where one parabolic band of free electrons would hold 2.23×10¹⁶ per cm³. The density-of-states mass is therefore (1.00×10¹⁷/2.23×10¹⁶)^(2/3) = 2.72 mₑ.

With four different tenths of the k-points left out of the fit, though never the two at the edges, the conductivity mass is 1.991, 1.990, 1.992 and 1.992. Its largest change, 0.0011 mₑ, is taken as the error from the sampling. BoltzTraP2's four fits and sums, for both carriers, took 17 s on 4 CPUs (Intel Xeon).

Hotter carriers reach further from the edge, where a band is no longer a parabola and other valleys begin:

| Carriers | T (K) | Lightest | Middle | Heaviest | Conductivity mass | Density-of-states mass |
| --- | --- | --- | --- | --- | --- | --- |
| holes | 300 | 2.66 | 26.7 | over 30 | 6.92 | 8.05 |
| holes | 600 | 4.62 | over 30 | over 30 | 11.8 | 6.85 |
| holes | 900 | 7.78 | over 30 | over 30 | 19.3 | 6.40 |
| electrons | 300 | 0.761 | 9.18 | 12.0 | 1.99 | 2.72 |
| electrons | 600 | 0.885 | 18.9 | 23.3 | 2.45 | 2.76 |
| electrons | 900 | 1.07 | 25.8 | over 30 | 3.00 | 2.60 |

### The undoped crystal

A band holds carriers as N = 2(m kT/2πħ²)^(3/2) levels at its edge would, with m the density-of-states mass above. Heat then excites nᵢ = √(N_c N_v) exp(−E_g/2kT) of each kind. The gap is 0.907 + 1.563 = 2.470 eV, with the correction from the dielectric-dependent hybrid of r²SCAN, and is kept at its value for atoms at rest. Hybrids differ in how much exact exchange they mix in, and so in the gap. In the calculation of this polymorph's optics, HSE06 widens it by 1.900 − 0.912 = 0.988 eV. That would multiply nᵢ at 300 K by exp((1.563 − 0.988) eV/2kT), which is about 68000, and shows how uncertain nᵢ is.

| T (K) | N_c (per cm³) | N_v (per cm³) | E_g/2kT | nᵢ (per cm³) | Fermi level above the valence top (eV) |
| --- | --- | --- | --- | --- | --- |
| 300 | 1.12×10²⁰ | 5.73×10²⁰ | 47.77 | 0.456 | 1.256 |
| 600 | 3.26×10²⁰ | 1.27×10²¹ | 23.88 | 2.73×10¹⁰ | 1.270 |
| 900 | 5.46×10²⁰ | 2.11×10²¹ | 15.92 | 1.30×10¹⁴ | 1.287 |

### Limits

A mass's error bar is its largest change when a tenth of the k-points is left out of the fit. That covers the sampling alone, and not the functional or the model. Along [−1 1 2] and [0 2 −1] the electrons' mass is over 3, so their motion that way would be by hopping, and band transport's values along it aren't to be believed. Spin–orbit coupling is left out of S4, though heavy elements make up much of a band edge in the run that relaxed the cell, so that side's mass is uncertain. No Boltzmann mobility is given for holes. The holes' conductivity mass is over 3 electron masses, so they would go only about an atomic spacing between collisions, and band transport doesn't describe them. No Boltzmann mobility is given for electrons. It would need the static permittivity and the elastic constants of this cell from DFT. Whether the crystal can be doped is a question for its defects.

## Thermoelectric transport in Na2Cu4TeCl8 (S4)

The bands are VASP's, in r²SCAN, with a Hubbard U where the polymorph has one.

The values are those of state S4, which stands for the polymorph. The bands, and any rates of scattering, are those of the calculation of the carriers.

### From the bands alone

The Seebeck coefficient S is the mean entropy that a carrier takes with it, over its charge. It depends on how the time between collisions changes with energy, and not on its size, so with few carriers, all of one kind, the bands nearly settle it. Rigid bands are filled to each doping. Two simple models show how much it hangs on the scattering: one time for all carriers, and a rate in proportion to the density of states, as sound waves give. σ/τ is the conductivity for each second of that one time. A mean S is tr(σS)/tr σ, in which each direction counts by its conductivity, so off-diagonal terms can put it outside the three entries shown. The second model's rate can turn the sign of S, which is that model's doing and no prediction. Where heat excites about as many carriers as the doping gives, electrons and holes cancel in S, which then hangs on the gap and on the ratio of their times.

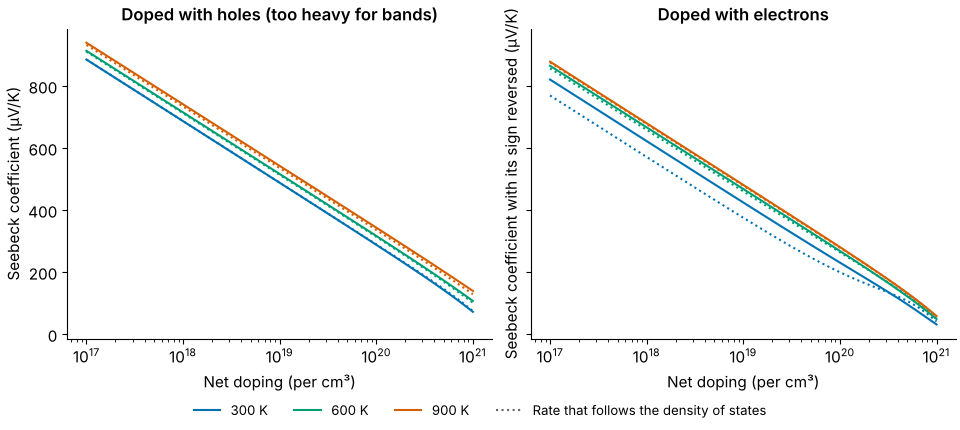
The Seebeck coefficient of Na2Cu4TeCl8 (S4) from its bands alone, for grains side by side. Solid lines give every carrier the same time between collisions, and dotted ones a rate of scattering in proportion to the density of states. Where the carriers are too heavy for bands, the values are only formal.

With holes, which are too heavy for band transport, so that these are formal values, BoltzTraP2's sums give the following, with S in μV/K:

| T (K) | Net doping per cm³ | Fermi level into the band (eV) | S xx | S yy | S zz | Mean S | Mean S in the second model | σ/τ (S/(m s)) |
| --- | --- | --- | --- | --- | --- | --- | --- | --- |
| 300 | 10¹⁷ | −0.224 | +900 | +855 | +895 | +885 | +885 | 4.07×10¹⁴ |
| 300 | 3×10¹⁷ | −0.195 | +805 | +760 | +800 | +790 | +791 | 1.22×10¹⁵ |
| 300 | 10¹⁸ | −0.164 | +702 | +656 | +697 | +687 | +687 | 4.07×10¹⁵ |
| 300 | 3×10¹⁸ | −0.136 | +607 | +561 | +602 | +592 | +592 | 1.22×10¹⁶ |
| 300 | 10¹⁹ | −0.104 | +503 | +458 | +498 | +488 | +488 | 4.06×10¹⁶ |
| 300 | 3×10¹⁹ | −0.076 | +409 | +363 | +403 | +393 | +394 | 1.21×10¹⁷ |
| 300 | 10²⁰ | −0.043 | +306 | +258 | +298 | +288 | +289 | 3.98×10¹⁷ |
| 300 | 3×10²⁰ | −0.011 | +213 | +161 | +200 | +190 | +193 | 1.14×10¹⁸ |
| 300 | 10²¹ | +0.037 | +114 | +55 | +82 | +72 | +75 | 3.09×10¹⁸ |
| 600 | 10¹⁷ | −0.489 | +957 | +914 | +919 | +913 | +911 | 2.38×10¹⁴ |
| 600 | 3×10¹⁷ | −0.432 | +863 | +820 | +825 | +819 | +816 | 7.14×10¹⁴ |
| 600 | 10¹⁸ | −0.370 | +759 | +716 | +721 | +715 | +712 | 2.38×10¹⁵ |
| 600 | 3×10¹⁸ | −0.313 | +665 | +622 | +626 | +620 | +617 | 7.13×10¹⁵ |
| 600 | 10¹⁹ | −0.250 | +561 | +518 | +522 | +516 | +514 | 2.37×10¹⁶ |
| 600 | 3×10¹⁹ | −0.193 | +466 | +423 | +427 | +421 | +419 | 7.08×10¹⁶ |
| 600 | 10²⁰ | −0.130 | +362 | +320 | +323 | +317 | +314 | 2.32×10¹⁷ |
| 600 | 3×10²⁰ | −0.069 | +267 | +225 | +225 | +220 | +216 | 6.60×10¹⁷ |
| 600 | 10²¹ | +0.006 | +162 | +126 | +111 | +107 | +101 | 1.79×10¹⁸ |
| 900 | 10¹⁷ | −0.772 | +985 | +963 | +941 | +939 | +932 | 1.46×10¹⁴ |
| 900 | 3×10¹⁷ | −0.687 | +890 | +869 | +846 | +845 | +838 | 4.38×10¹⁴ |
| 900 | 10¹⁸ | −0.594 | +787 | +765 | +743 | +741 | +734 | 1.46×10¹⁵ |
| 900 | 3×10¹⁸ | −0.508 | +692 | +670 | +648 | +646 | +639 | 4.37×10¹⁵ |
| 900 | 10¹⁹ | −0.415 | +588 | +567 | +544 | +543 | +535 | 1.46×10¹⁶ |
| 900 | 3×10¹⁹ | −0.329 | +494 | +472 | +449 | +448 | +441 | 4.35×10¹⁶ |
| 900 | 10²⁰ | −0.235 | +390 | +369 | +345 | +344 | +336 | 1.43×10¹⁷ |
| 900 | 3×10²⁰ | −0.147 | +294 | +275 | +248 | +248 | +240 | 4.08×10¹⁷ |
| 900 | 10²¹ | −0.042 | +189 | +177 | +138 | +139 | +129 | 1.14×10¹⁸ |

With four different tenths of the k-points left out of the fit, the mean S at 300 K and 10¹⁹ holes per cm³ is +488.2, +488.0, +487.9 and +487.9.

With electrons, BoltzTraP2's sums give the following, with S in μV/K:

| T (K) | Net doping per cm³ | Fermi level into the band (eV) | S xx | S yy | S zz | Mean S | Mean S in the second model | σ/τ (S/(m s)) |
| --- | --- | --- | --- | --- | --- | --- | --- | --- |
| 300 | 10¹⁷ | −0.182 | −834 | −748 | −748 | −821 | −769 | 1.42×10¹⁵ |
| 300 | 3×10¹⁷ | −0.153 | −739 | −653 | −654 | −726 | −675 | 4.25×10¹⁵ |
| 300 | 10¹⁸ | −0.122 | −635 | −550 | −550 | −622 | −571 | 1.42×10¹⁶ |
| 300 | 3×10¹⁸ | −0.093 | −541 | −455 | −455 | −528 | −477 | 4.24×10¹⁶ |
| 300 | 10¹⁹ | −0.062 | −437 | −352 | −352 | −425 | −375 | 1.41×10¹⁷ |
| 300 | 3×10¹⁹ | −0.032 | −343 | −259 | −258 | −331 | −286 | 4.20×10¹⁷ |
| 300 | 10²⁰ | +0.003 | −242 | −160 | −156 | −231 | −200 | 1.37×10¹⁸ |
| 300 | 3×10²⁰ | +0.043 | −148 | −80 | −64 | −140 | −138 | 3.87×10¹⁸ |
| 300 | 10²¹ | +0.127 | −32 | −55 | +11 | −32 | −41 | 1.03×10¹⁹ |
| 600 | 10¹⁷ | −0.418 | −870 | −838 | −805 | −865 | −857 | 1.15×10¹⁵ |
| 600 | 3×10¹⁷ | −0.361 | −775 | −744 | −710 | −770 | −762 | 3.45×10¹⁵ |
| 600 | 10¹⁸ | −0.299 | −671 | −640 | −606 | −667 | −658 | 1.15×10¹⁶ |
| 600 | 3×10¹⁸ | −0.242 | −577 | −546 | −512 | −572 | −564 | 3.45×10¹⁶ |
| 600 | 10¹⁹ | −0.180 | −473 | −442 | −408 | −468 | −460 | 1.15×10¹⁷ |
| 600 | 3×10¹⁹ | −0.122 | −378 | −349 | −313 | −373 | −366 | 3.43×10¹⁷ |
| 600 | 10²⁰ | −0.056 | −272 | −249 | −209 | −268 | −264 | 1.12×10¹⁸ |
| 600 | 3×10²⁰ | +0.013 | −173 | −166 | −112 | −170 | −171 | 3.20×10¹⁸ |
| 600 | 10²¹ | +0.125 | −48 | −102 | −11 | −49 | −51 | 8.36×10¹⁸ |
| 900 | 10¹⁷ | −0.667 | −880 | −892 | −836 | −878 | −876 | 9.39×10¹⁴ |
| 900 | 3×10¹⁷ | −0.582 | −785 | −797 | −742 | −784 | −781 | 2.82×10¹⁵ |
| 900 | 10¹⁸ | −0.489 | −681 | −694 | −638 | −680 | −677 | 9.38×10¹⁵ |
| 900 | 3×10¹⁸ | −0.403 | −586 | −599 | −543 | −585 | −583 | 2.81×10¹⁶ |
| 900 | 10¹⁹ | −0.310 | −482 | −495 | −439 | −481 | −479 | 9.36×10¹⁶ |
| 900 | 3×10¹⁹ | −0.223 | −387 | −401 | −345 | −386 | −384 | 2.79×10¹⁷ |
| 900 | 10²⁰ | −0.126 | −282 | −300 | −240 | −281 | −279 | 9.14×10¹⁷ |
| 900 | 3×10²⁰ | −0.029 | −182 | −211 | −144 | −182 | −181 | 2.59×10¹⁸ |
| 900 | 10²¹ | +0.112 | −56 | −122 | −42 | −59 | −57 | 6.64×10¹⁸ |

With four different tenths of the k-points left out of the fit, the mean S at 300 K and 10¹⁹ electrons per cm³ is −424.6, −424.6, −424.6 and −424.4.

### Limits

The error bar on a Seebeck coefficient from the bands alone is its largest change when a tenth of the k-points is left out of the fit. That covers the sampling alone, and not the functional or the model. Along [−1 1 2] and [0 2 −1] the electrons' mass is over 3, so their motion that way would be by hopping, and band transport's values along it aren't to be believed. Spin–orbit coupling is left out of S4, though heavy elements make up much of a band edge in the run that relaxed the cell, so that side's mass is uncertain. No power factor is given for holes. The holes' conductivity mass is over 3 electron masses, so they would go only about an atomic spacing between collisions, and band transport doesn't describe them. No power factor is given for electrons. It would need the static permittivity and the elastic constants of this cell from DFT. The holes are so heavy that they may hop, and the Seebeck coefficient of a band then doesn't apply. The bands are taken as rigid, and as they are at 0 K. Whether the crystal can be doped so far, or survives these temperatures, isn't decided here.
